# Simulated properties of Na2Li3In2Cu3Ag2Sn4S2O12, polymorph S3

The nominal charges in Na2Li3In2Cu3Ag2Sn4S2O12 are Na +1, Li +1, In +1, Cu +1, Ag +1, Sn +4, S -2 and O -2. A structure search gave the polymorphs and their orderings their names. “The learned potential” is the interatomic potential of that search. Our DFT code, like VASP, is a plane-wave DFT code. These logs supplement a report on the compound, whose other calculations supply the inputs that aren't derived here.

S3, an ordered state, as relaxed in r²SCAN+rVV10 with no U, in fractional coordinates:
P1; a 9.008, b 9.366, c 10.737, α 90.1, β 91.4, γ 110.6
Na 0.573 0.847 0.162
Na 0.888 0.129 0.408
Na 0.561 0.865 0.671
Na 0.888 0.125 0.908
Li 0.070 0.533 0.425
Li 0.399 0.672 0.423
Li 0.059 0.046 0.161
Li 0.073 0.534 0.926
Li 0.401 0.671 0.922
Li 0.056 0.043 0.660
In 0.814 0.469 0.230
In 0.457 0.156 0.174
In 0.814 0.469 0.728
In 0.451 0.160 0.672
Cu 0.607 0.561 0.334
Cu 0.856 0.767 0.282
Cu 0.568 0.508 0.099
Cu 0.608 0.554 0.852
Cu 0.838 0.756 0.755
Cu 0.852 0.685 0.517
Ag 0.828 0.681 0.041
Ag 0.718 0.375 0.464
Ag 0.587 0.565 0.605
Ag 0.717 0.360 0.961
Sn 0.208 0.752 0.168
Sn 0.220 0.926 0.417
Sn 0.243 0.268 0.419
Sn 0.215 0.423 0.172
Sn 0.201 0.750 0.669
Sn 0.216 0.924 0.916
Sn 0.242 0.266 0.918
Sn 0.214 0.421 0.671
S 0.735 0.187 0.142
S 0.699 0.809 0.421
S 0.728 0.190 0.638
S 0.694 0.817 0.899
O 0.086 0.724 0.003
O 0.072 0.538 0.241
O 0.079 0.872 0.252
O 0.356 0.948 0.081
O 0.348 0.633 0.102
O 0.344 0.816 0.326
O 0.103 0.226 0.260
O 0.108 0.059 0.489
O 0.099 0.362 0.005
O 0.377 0.323 0.089
O 0.375 0.140 0.353
O 0.369 0.471 0.332
O 0.081 0.723 0.502
O 0.071 0.536 0.741
O 0.072 0.868 0.752
O 0.352 0.947 0.583
O 0.343 0.634 0.602
O 0.339 0.814 0.825
O 0.101 0.224 0.760
O 0.108 0.059 0.990
O 0.097 0.362 0.504
O 0.374 0.324 0.587
O 0.371 0.138 0.852
O 0.367 0.468 0.833
Na has 6 S/O at 2.37–3.35 Å; Li has 3 or 4 S/O at 1.89–2.54 Å; In has 2 or 4 S/O at 2.06–2.64 Å; Cu has 1 or 2 S/O at 1.94–2.36 Å; Ag has 1 to 3 S/O at 2.26–2.94 Å; Sn has 6 O at 2.02–2.20 Å; In–Cu contacts of 2.58 Å; Cu–Cu contacts of 2.47 Å; Cu–Ag contacts of 2.43–2.62 Å; In–Ag contacts of 2.72 Å.
By those neighbours, the Na polyhedra share corners and edges with one another and form chains; no two Li share an anion; the In polyhedra share corners with one another and form isolated groups; the Cu polyhedra share corners with one another and form isolated groups; no two Ag share an anion; the Sn polyhedra share edges with one another and form sheets. All the bonds between cations and anions together form a three-dimensional network.

A calculation below may use another cell or other axes, or relax the structure again.

## Charges and bonding of Na2Li3In2Cu3Ag2Sn4S2O12 in polymorph S3

It is one ordered structure, in space group P1.

Bader's analysis divides space at the surfaces across which the electron density has no gradient, so that each nucleus has a basin. The basins were found in the density of all electrons, rebuilt from the projector-augmented waves, with the weights of Yu and Trinkle in critic2. The smooth valence density was then added up in them, since a grid can't resolve the cusps at the nuclei.

The cell has 60 atoms, and these vectors in Å, which fix the axes x, y and z and all fractional coordinates: a₁ = (9.0077, -0.0237, -0.0156); a₂ = (-3.2786, 8.7736, 0.0013); a₃ = (-0.2398, -0.1167, 10.7333). The density is that of r²SCAN+rVV10 in VASP at 600 eV, on a 2×2×2 mesh of k-points, and is tabulated on a grid of 160×160×180 points.

```
       N       E                     dE             d eps       ncg     rms          rms(c)
DAV:   1    -0.715477063137E+03   -0.71548E+03   -0.18885E+01  9416   0.482E+01    0.123E+01
DAV:   2    -0.713919296468E+03    0.15578E+01   -0.78263E+00  9056   0.459E+01    0.597E+00
DAV:   3    -0.713791759118E+03    0.12754E+00   -0.28920E+00  8864   0.164E+01    0.315E+00
DAV:   4    -0.713787954909E+03    0.38042E-02   -0.10703E+00  9240   0.878E+00    0.202E+00
DAV:   5    -0.713814609152E+03   -0.26654E-01   -0.39766E-01  9224   0.430E+00    0.178E+00
DAV:   6    -0.713818151616E+03   -0.35425E-02   -0.93258E-02  9304   0.215E+00    0.160E+00
DAV:   7    -0.713817456089E+03    0.69553E-03   -0.37912E-02  9344   0.210E+00    0.699E-01
DAV:   8    -0.713818913473E+03   -0.14574E-02   -0.24156E-02  9088   0.133E+00    0.454E-01
DAV:   9    -0.713818419515E+03    0.49396E-03   -0.77267E-03  8272   0.850E-01    0.277E-01
DAV:  10    -0.713818723051E+03   -0.30354E-03   -0.58756E-03  7536   0.375E-01    0.158E-01
DAV:  11    -0.713818804630E+03   -0.81579E-04   -0.12293E-03  8032   0.186E-01    0.108E-01
DAV:  12    -0.713818794849E+03    0.97807E-05   -0.28690E-04  5432   0.147E-01    0.798E-02
DAV:  13    -0.713818782177E+03    0.12672E-04   -0.21609E-04  5944   0.137E-01    0.384E-02
DAV:  14    -0.713818792264E+03   -0.10086E-04   -0.11582E-04  5104   0.909E-02
   1 F= -.71381879E+03 E0= -.71381879E+03  d E =-.238804E-52
```

This is critic2's table, with the atoms in order of atomic number. Volumes are in bohr³, each of 0.14818 Å³. The last column has the valence electrons in each basin, and the columns cp, ncp and mult, which label the sites, aren't used. Nor are Pop and Lap, the sums of the whole density and its Laplacian, which the cusps spoil.

```
* Integrated atomic properties
# Integrable properties 1 to 4
# Id   cp   ncp   Name  Z   mult     Volume            Pop             Lap          electrons
  1    1    1      Li   3   --   2.23095896E+01  2.10809874E+00  2.07315124E-02  2.10836496E+00
  2    2    2      Li   3   --   2.17152350E+01  2.11006462E+00 -8.59520520E-02  2.11013905E+00
  3    3    3      Li   3   --   2.41379983E+01  2.10417625E+00 -7.50325067E-02  2.10418630E+00
  4    4    4      Li   3   --   2.24798382E+01  2.10650645E+00  2.00863821E-02  2.10698709E+00
  5    5    5      Li   3   --   2.19418888E+01  2.10969853E+00  1.28009518E-01  2.10953000E+00
  6    6    6      Li   3   --   2.43312493E+01  2.10442209E+00 -3.27898925E-02  2.10345566E+00
  7    7    7      O    8   --   9.16017634E+01  9.30608807E+00 -2.84158082E-01  7.32052393E+00
  8    8    8      O    8   --   9.58878558E+01  9.33368822E+00 -8.02332281E-03  7.34786078E+00
  9    9    9      O    8   --   9.19677719E+01  9.30991786E+00  1.56189232E-01  7.32146700E+00
  10   10   10     O    8   --   9.76182622E+01  9.30402536E+00  6.52638317E-01  7.31380241E+00
  11   11   11     O    8   --   9.94016514E+01  9.34552433E+00  5.75264442E-01  7.36408839E+00
  12   12   12     O    8   --   1.08557573E+02  9.33734865E+00 -1.11459743E-01  7.34882313E+00
  13   13   13     O    8   --   1.06695771E+02  9.35410016E+00 -6.29419518E-01  7.35713445E+00
  14   14   14     O    8   --   1.05367819E+02  9.36077060E+00 -4.60314138E+00  7.36148630E+00
  15   15   15     O    8   --   1.04715177E+02  9.40868834E+00 -8.60157777E-01  7.36101511E+00
  16   16   16     O    8   --   8.19477323E+01  9.28282081E+00  2.70685659E-01  7.28143842E+00
  17   17   17     O    8   --   1.01078443E+02  9.27264885E+00 -7.48274743E-01  7.29440075E+00
  18   18   18     O    8   --   9.19138023E+01  9.31565317E+00  3.24049111E-01  7.30979443E+00
  19   19   19     O    8   --   8.93466092E+01  9.32883013E+00  2.72601474E-02  7.32434109E+00
  20   20   20     O    8   --   9.58555750E+01  9.32407032E+00  1.17442314E+00  7.34630471E+00
  21   21   21     O    8   --   9.46928512E+01  9.31966759E+00  2.73499646E-02  7.32744690E+00
  22   22   22     O    8   --   9.57615902E+01  9.31472575E+00 -6.63621026E-02  7.31726815E+00
  23   23   23     O    8   --   9.58963821E+01  9.33827039E+00  5.47882008E-01  7.35165904E+00
  24   24   24     O    8   --   1.04916278E+02  9.33391931E+00 -2.33153087E-01  7.34757110E+00
  25   25   25     O    8   --   1.07768910E+02  9.36979127E+00 -1.02962152E-01  7.36038106E+00
  26   26   26     O    8   --   1.06090977E+02  9.34803976E+00 -7.09694840E-02  7.35912271E+00
  27   27   27     O    8   --   1.04925944E+02  9.35914248E+00 -1.76381882E+00  7.36575380E+00
  28   28   28     O    8   --   8.45089505E+01  9.30294315E+00 -1.59379018E-02  7.28248220E+00
  29   29   29     O    8   --   1.00286787E+02  9.28245298E+00 -2.47817450E-01  7.29233873E+00
  30   30   30     O    8   --   9.20729035E+01  9.35077256E+00  1.69324618E-01  7.31091038E+00
  31   31   31     Na   11  --   6.36188603E+01  1.00890039E+01 -2.14503426E-01  6.13257884E+00
  32   32   32     Na   11  --   6.52032682E+01  1.00476002E+01  1.65325290E-01  6.12801697E+00
  33   33   33     Na   11  --   5.98814416E+01  1.00851869E+01  1.00350562E+00  6.14023970E+00
  34   34   34     Na   11  --   6.42116440E+01  1.01517232E+01 -1.53337027E-01  6.13137085E+00
  35   35   35     S    16  --   2.19419232E+02  1.67565803E+01 -4.40018993E+00  6.98573740E+00
  36   36   36     S    16  --   2.00844280E+02  1.67994392E+01  2.74309414E+00  7.02210209E+00
  37   37   37     S    16  --   2.17515119E+02  1.68567658E+01 -2.13081044E+00  6.98814652E+00
  38   38   38     S    16  --   2.05379879E+02  1.73535610E+01 -1.54158107E-01  7.04991030E+00
  39   39   39     Cu   29  --   8.97683667E+01  2.96371149E+01 -3.57030853E-01  1.06844529E+01
  40   40   40     Cu   29  --   1.05945592E+02  2.87693208E+01 -2.82301345E-01  1.06746653E+01
  41   41   41     Cu   29  --   9.24403159E+01  2.79830781E+01 -8.68418140E-01  1.07031074E+01
  42   42   42     Cu   29  --   8.63024504E+01  2.77241419E+01 -1.19378330E-01  1.06763234E+01
  43   43   43     Cu   29  --   1.05797289E+02  3.24450799E+01 -1.40914004E-01  1.06914779E+01
  44   44   44     Cu   29  --   9.01146232E+01  2.78239967E+01 -1.77080279E-01  1.06325901E+01
  45   45   45     Ag   47  --   1.31238745E+02  4.52836289E+01  4.34765448E-01  1.88683187E+01
  46   46   46     Ag   47  --   1.61212745E+02  4.57480257E+01  2.01521684E+00  1.91017733E+01
  47   47   47     Ag   47  --   1.20168362E+02  4.55607614E+01 -1.49051876E+00  1.88178236E+01
  48   48   48     Ag   47  --   1.62496044E+02  4.61320703E+01  9.35983593E-01  1.90940133E+01
  49   49   49     In   49  --   1.20493677E+02  4.67787056E+01  1.16674806E+00  1.21433973E+01
  50   50   50     In   49  --   1.03672839E+02  4.87509622E+01  4.67625565E+00  1.12919771E+01
  51   51   51     In   49  --   1.22872062E+02  5.29588177E+01  5.72727253E-01  1.21515924E+01
  52   52   52     In   49  --   1.03473685E+02  4.58965000E+01  1.29294886E+00  1.12913376E+01
  53   53   53     Sn   50  --   6.68176402E+01  4.60830460E+01  2.29024700E-01  1.15026558E+01
  54   54   54     Sn   50  --   6.80403818E+01  5.13738075E+01  1.01166886E+00  1.14873095E+01
  55   55   55     Sn   50  --   6.68917929E+01  4.63801749E+01  6.20943099E-01  1.14972665E+01
  56   56   56     Sn   50  --   6.83653852E+01  4.59662047E+01 -1.43730784E-01  1.15076040E+01
  57   57   57     Sn   50  --   6.67688184E+01  4.59383548E+01  1.10513551E-01  1.15023830E+01
  58   58   58     Sn   50  --   6.83785285E+01  4.68379534E+01  1.99920508E-01  1.14856138E+01
  59   59   59     Sn   50  --   6.69026726E+01  4.58870825E+01  3.00274027E-01  1.14999993E+01
  60   60   60     Sn   50  --   6.83925031E+01  4.62188081E+01 -1.00100811E+00  1.15061356E+01
------------------------------------------------------------------------------------------------
  Sum                            5.71842142E+03  1.27086436E+03  3.48587825E-12  5.19999999E+02
```

critic2 took 17.5 s, reading the grids included, with 16 threads (AMD EPYC).

The basins hold 520.000 of the cell's 520 valence electrons, and fill 847.38 of its 847.38 Å³. An atom's charge is the valence count that the calculation gives it, less the electrons N in its basin. Its radius is that of a sphere of the basin's volume.

| Site | Atoms | Fractional position | Valence | N | Charge (e) | Volume (Å³) | Radius (Å) |
| --- | --- | --- | --- | --- | --- | --- | --- |
| Na1 | 1 | 0.573 0.847 0.162 | 7 | 6.133 | +0.867 | 9.43 | 1.31 |
| Na2 | 1 | 0.888 0.129 0.408 | 7 | 6.128 | +0.872 | 9.66 | 1.32 |
| Na3 | 1 | 0.561 0.865 0.671 | 7 | 6.140 | +0.860 | 8.87 | 1.28 |
| Na4 | 1 | 0.888 0.125 0.908 | 7 | 6.131 | +0.869 | 9.52 | 1.31 |
| Li1 | 1 | 0.070 0.533 0.425 | 3 | 2.108 | +0.892 | 3.31 | 0.92 |
| Li2 | 1 | 0.399 0.672 0.423 | 3 | 2.110 | +0.890 | 3.22 | 0.92 |
| Li3 | 1 | 0.059 0.046 0.161 | 3 | 2.104 | +0.896 | 3.58 | 0.95 |
| Li4 | 1 | 0.073 0.534 0.926 | 3 | 2.107 | +0.893 | 3.33 | 0.93 |
| Li5 | 1 | 0.401 0.671 0.922 | 3 | 2.110 | +0.890 | 3.25 | 0.92 |
| Li6 | 1 | 0.056 0.043 0.660 | 3 | 2.103 | +0.897 | 3.61 | 0.95 |
| In1 | 1 | 0.814 0.469 0.230 | 13 | 12.143 | +0.857 | 17.86 | 1.62 |
| In2 | 1 | 0.457 0.156 0.174 | 13 | 11.292 | +1.708 | 15.36 | 1.54 |
| In3 | 1 | 0.814 0.469 0.728 | 13 | 12.152 | +0.848 | 18.21 | 1.63 |
| In4 | 1 | 0.451 0.160 0.672 | 13 | 11.291 | +1.709 | 15.33 | 1.54 |
| Cu1 | 1 | 0.607 0.561 0.334 | 11 | 10.684 | +0.316 | 13.30 | 1.47 |
| Cu2 | 1 | 0.856 0.767 0.282 | 11 | 10.675 | +0.325 | 15.70 | 1.55 |
| Cu3 | 1 | 0.568 0.508 0.099 | 11 | 10.703 | +0.297 | 13.70 | 1.48 |
| Cu4 | 1 | 0.608 0.554 0.852 | 11 | 10.676 | +0.324 | 12.79 | 1.45 |
| Cu5 | 1 | 0.838 0.756 0.755 | 11 | 10.691 | +0.309 | 15.68 | 1.55 |
| Cu6 | 1 | 0.852 0.685 0.517 | 11 | 10.633 | +0.367 | 13.35 | 1.47 |
| Ag1 | 1 | 0.828 0.681 0.041 | 19 | 18.868 | +0.132 | 19.45 | 1.67 |
| Ag2 | 1 | 0.718 0.375 0.464 | 19 | 19.102 | -0.102 | 23.89 | 1.79 |
| Ag3 | 1 | 0.587 0.565 0.605 | 19 | 18.818 | +0.182 | 17.81 | 1.62 |
| Ag4 | 1 | 0.717 0.360 0.961 | 19 | 19.094 | -0.094 | 24.08 | 1.79 |
| Sn1 | 1 | 0.208 0.752 0.169 | 14 | 11.503 | +2.497 | 9.90 | 1.33 |
| Sn2 | 1 | 0.220 0.926 0.417 | 14 | 11.487 | +2.513 | 10.08 | 1.34 |
| Sn3 | 1 | 0.243 0.268 0.419 | 14 | 11.497 | +2.503 | 9.91 | 1.33 |
| Sn4 | 1 | 0.215 0.423 0.172 | 14 | 11.508 | +2.492 | 10.13 | 1.34 |
| Sn5 | 1 | 0.201 0.750 0.669 | 14 | 11.502 | +2.498 | 9.89 | 1.33 |
| Sn6 | 1 | 0.216 0.924 0.916 | 14 | 11.486 | +2.514 | 10.13 | 1.34 |
| Sn7 | 1 | 0.242 0.266 0.918 | 14 | 11.500 | +2.500 | 9.91 | 1.33 |
| Sn8 | 1 | 0.214 0.421 0.671 | 14 | 11.506 | +2.494 | 10.13 | 1.34 |
| S1 | 1 | 0.735 0.187 0.142 | 6 | 6.986 | -0.986 | 32.51 | 1.98 |
| S2 | 1 | 0.699 0.809 0.421 | 6 | 7.022 | -1.022 | 29.76 | 1.92 |
| S3 | 1 | 0.728 0.190 0.638 | 6 | 6.988 | -0.988 | 32.23 | 1.97 |
| S4 | 1 | 0.694 0.817 0.899 | 6 | 7.050 | -1.050 | 30.43 | 1.94 |
| O1 | 1 | 0.086 0.724 0.003 | 6 | 7.321 | -1.321 | 13.57 | 1.48 |
| O2 | 1 | 0.072 0.538 0.241 | 6 | 7.348 | -1.348 | 14.21 | 1.50 |
| O3 | 1 | 0.079 0.872 0.252 | 6 | 7.322 | -1.322 | 13.63 | 1.48 |
| O4 | 1 | 0.356 0.948 0.081 | 6 | 7.314 | -1.314 | 14.47 | 1.51 |
| O5 | 1 | 0.348 0.633 0.102 | 6 | 7.364 | -1.364 | 14.73 | 1.52 |
| O6 | 1 | 0.344 0.816 0.326 | 6 | 7.349 | -1.349 | 16.09 | 1.57 |
| O7 | 1 | 0.103 0.226 0.260 | 6 | 7.357 | -1.357 | 15.81 | 1.56 |
| O8 | 1 | 0.108 0.059 0.489 | 6 | 7.362 | -1.362 | 15.61 | 1.55 |
| O9 | 1 | 0.099 0.362 0.005 | 6 | 7.361 | -1.361 | 15.52 | 1.55 |
| O10 | 1 | 0.377 0.323 0.089 | 6 | 7.281 | -1.281 | 12.14 | 1.43 |
| O11 | 1 | 0.375 0.140 0.353 | 6 | 7.294 | -1.294 | 14.98 | 1.53 |
| O12 | 1 | 0.369 0.471 0.332 | 6 | 7.310 | -1.310 | 13.62 | 1.48 |
| O13 | 1 | 0.081 0.723 0.502 | 6 | 7.324 | -1.324 | 13.24 | 1.47 |
| O14 | 1 | 0.071 0.536 0.741 | 6 | 7.346 | -1.346 | 14.20 | 1.50 |
| O15 | 1 | 0.072 0.868 0.752 | 6 | 7.327 | -1.327 | 14.03 | 1.50 |
| O16 | 1 | 0.352 0.947 0.583 | 6 | 7.317 | -1.317 | 14.19 | 1.50 |
| O17 | 1 | 0.343 0.634 0.602 | 6 | 7.352 | -1.352 | 14.21 | 1.50 |
| O18 | 1 | 0.339 0.814 0.825 | 6 | 7.348 | -1.348 | 15.55 | 1.55 |
| O19 | 1 | 0.101 0.224 0.760 | 6 | 7.360 | -1.360 | 15.97 | 1.56 |
| O20 | 1 | 0.108 0.059 0.990 | 6 | 7.359 | -1.359 | 15.72 | 1.55 |
| O21 | 1 | 0.097 0.362 0.504 | 6 | 7.366 | -1.366 | 15.55 | 1.55 |
| O22 | 1 | 0.374 0.324 0.587 | 6 | 7.282 | -1.282 | 12.52 | 1.44 |
| O23 | 1 | 0.371 0.138 0.852 | 6 | 7.292 | -1.292 | 14.86 | 1.53 |
| O24 | 1 | 0.367 0.468 0.833 | 6 | 7.311 | -1.311 | 13.64 | 1.48 |

For an error bar the charges were found again in r²SCAN with lighter settings: 500 eV, a 1×1×1 mesh, a grid of 128×144×150 points and no rVV10.

```
* Integrated atomic properties
# Integrable properties 1 to 4
# Id   cp   ncp   Name  Z   mult     Volume            Pop             Lap          electrons
  1    1    1      Li   3   --   2.25547051E+01  2.10916698E+00 -9.14614600E-02  2.10892708E+00
  2    2    2      Li   3   --   2.18577196E+01  2.10911756E+00 -6.34462600E-02  2.10990057E+00
  3    3    3      Li   3   --   2.44390753E+01  2.10375429E+00  4.56796550E-02  2.10421196E+00
  4    4    4      Li   3   --   2.27377325E+01  2.10766244E+00 -1.26619092E-01  2.10766475E+00
  5    5    5      Li   3   --   2.20965003E+01  2.10829479E+00  1.27709106E-01  2.10923144E+00
  6    6    6      Li   3   --   2.46769143E+01  2.10535935E+00  1.44555823E-01  2.10336075E+00
  7    7    7      O    8   --   9.12633880E+01  9.29781519E+00 -1.04411910E+01  7.31658387E+00
  8    8    8      O    8   --   9.54888373E+01  9.34244612E+00  6.82808898E-01  7.34308801E+00
  9    9    9      O    8   --   9.18120854E+01  9.31013785E+00 -3.56394323E-02  7.32133837E+00
  10   10   10     O    8   --   9.77516252E+01  9.30248670E+00 -7.19432577E-01  7.31814808E+00
  11   11   11     O    8   --   9.94958197E+01  9.33739874E+00 -3.87214899E+00  7.36923483E+00
  12   12   12     O    8   --   1.08322132E+02  9.37452553E+00  1.09578122E-01  7.34920013E+00
  13   13   13     O    8   --   1.06646215E+02  9.37519838E+00  4.08102834E-01  7.36181609E+00
  14   14   14     O    8   --   1.05500472E+02  9.34147753E+00 -4.60437207E-01  7.36423968E+00
  15   15   15     O    8   --   1.04414959E+02  9.33497611E+00  3.87582998E+00  7.35944254E+00
  16   16   16     O    8   --   8.18989856E+01  9.25932726E+00 -5.74817691E-02  7.28348679E+00
  17   17   17     O    8   --   1.00930558E+02  9.38887654E+00  4.51165569E-01  7.29651747E+00
  18   18   18     O    8   --   9.16639696E+01  9.36386673E+00 -5.00758973E-01  7.30560411E+00
  19   19   19     O    8   --   8.89686234E+01  9.31984294E+00  3.65446490E-01  7.31808664E+00
  20   20   20     O    8   --   9.54360456E+01  9.43951060E+00  8.09905268E-01  7.34070412E+00
  21   21   21     O    8   --   9.45513801E+01  9.36565627E+00 -1.76084446E-01  7.32819586E+00
  22   22   22     O    8   --   9.58978153E+01  9.28948317E+00 -7.59891107E-01  7.32209079E+00
  23   23   23     O    8   --   9.59402776E+01  9.36949070E+00 -3.23531462E+00  7.35651003E+00
  24   24   24     O    8   --   1.04660299E+02  9.33375314E+00  2.62915670E-01  7.34824746E+00
  25   25   25     O    8   --   1.07645801E+02  9.44236198E+00  5.08624502E-01  7.36487715E+00
  26   26   26     O    8   --   1.06108034E+02  9.32038747E+00  5.00062787E-01  7.36107317E+00
  27   27   27     O    8   --   1.04646653E+02  9.31871397E+00  1.37939845E+00  7.36414204E+00
  28   28   28     O    8   --   8.45269449E+01  9.34436150E+00 -5.45587161E-01  7.28616813E+00
  29   29   29     O    8   --   1.00170160E+02  9.28273725E+00 -1.30347123E+00  7.29446924E+00
  30   30   30     O    8   --   9.18691703E+01  9.33173434E+00 -4.36954967E-01  7.30751364E+00
  31   31   31     Na   11  --   6.37299701E+01  1.00410659E+01  5.94539661E-01  6.13136558E+00
  32   32   32     Na   11  --   6.54836768E+01  1.00179749E+01  2.95252630E-01  6.12690859E+00
  33   33   33     Na   11  --   6.01039808E+01  1.00088813E+01  6.43281443E-01  6.13862933E+00
  34   34   34     Na   11  --   6.44262455E+01  1.02201601E+01 -1.16445117E+00  6.13029131E+00
  35   35   35     S    16  --   2.19197858E+02  1.73094661E+01 -1.09530932E+00  6.99633476E+00
  36   36   36     S    16  --   2.01363745E+02  1.68449875E+01  5.79987632E-01  7.03543266E+00
  37   37   37     S    16  --   2.17367510E+02  1.68584195E+01 -7.58230083E-01  6.99586441E+00
  38   38   38     S    16  --   2.06185128E+02  1.76485450E+01  1.33297987E-02  7.06955764E+00
  39   39   39     Cu   29  --   8.93302390E+01  2.89526778E+01  3.62101569E-02  1.06753041E+01
  40   40   40     Cu   29  --   1.05892053E+02  2.74323552E+01 -3.56401365E-01  1.06769381E+01
  41   41   41     Cu   29  --   9.19423706E+01  2.77246315E+01  8.63562299E-01  1.06935364E+01
  42   42   42     Cu   29  --   8.59500846E+01  2.88850468E+01  4.68071564E-01  1.06658807E+01
  43   43   43     Cu   29  --   1.05641096E+02  2.81988536E+01 -1.36147158E+00  1.06973131E+01
  44   44   44     Cu   29  --   8.95392028E+01  2.74234191E+01 -6.94825824E-01  1.06244816E+01
  45   45   45     Ag   47  --   1.31040074E+02  5.96677817E+01  1.06748204E+01  1.88693487E+01
  46   46   46     Ag   47  --   1.61804586E+02  4.55429443E+01 -2.54480073E+00  1.91058398E+01
  47   47   47     Ag   47  --   1.19904746E+02  4.55240133E+01  3.68268759E+00  1.88171907E+01
  48   48   48     Ag   47  --   1.63637909E+02  4.72131691E+01 -1.32921035E+00  1.91136911E+01
  49   49   49     In   49  --   1.20212220E+02  4.62026784E+01 -5.99666719E-01  1.21307841E+01
  50   50   50     In   49  --   1.03394335E+02  4.57973640E+01  1.24037025E+00  1.12832924E+01
  51   51   51     In   49  --   1.22476125E+02  4.64978079E+01  5.42602713E-01  1.21338348E+01
  52   52   52     In   49  --   1.03175748E+02  4.63800391E+01  1.63673655E+00  1.12823978E+01
  53   53   53     Sn   50  --   6.70309049E+01  4.56751785E+01  1.67301375E+00  1.15001909E+01
  54   54   54     Sn   50  --   6.84105682E+01  4.55158104E+01  2.26805956E-01  1.14883129E+01
  55   55   55     Sn   50  --   6.71051096E+01  4.60925206E+01 -2.50337331E-02  1.14949046E+01
  56   56   56     Sn   50  --   6.86327490E+01  4.57148376E+01 -1.99768920E-01  1.15088809E+01
  57   57   57     Sn   50  --   6.69561806E+01  4.56966258E+01  2.76076108E-02  1.14998303E+01
  58   58   58     Sn   50  --   6.87424281E+01  4.54794746E+01  3.84006717E-02  1.14853098E+01
  59   59   59     Sn   50  --   6.71252258E+01  4.60779246E+01  1.06038130E-01  1.14979473E+01
  60   60   60     Sn   50  --   6.86464533E+01  4.54223988E+01 -6.00119150E-02  1.15063329E+01
------------------------------------------------------------------------------------------------
  Sum                            5.71842142E+03  1.26289697E+03 -3.01605962E-12  5.20000002E+02
```

critic2 took 13.3 s, reading the grids included, with 16 threads (AMD EPYC).

Then they were found with those settings in the hybrid HSE06.

```
       N       E                     dE             d eps       ncg     rms          rms(c)
DAV:   1    -0.360603351372E+03   -0.36060E+03   -0.64075E+00  1008   0.225E+01    0.335E+00
DAV:   2    -0.360758513067E+03   -0.15516E+00   -0.31619E+00   992   0.135E+01    0.433E+00
DAV:   3    -0.360802782608E+03   -0.44270E-01   -0.48003E-01  1088   0.410E+00    0.377E+00
DAV:   4    -0.360802748780E+03    0.33828E-04   -0.11356E-01   864   0.210E+00    0.230E+00
DAV:   5    -0.360801766082E+03    0.98270E-03   -0.28687E-02   864   0.106E+00    0.189E+00
DAV:   6    -0.360801604745E+03    0.16134E-03   -0.15013E-02   784   0.729E-01    0.124E+00
DAV:   7    -0.360801011807E+03    0.59294E-03   -0.22805E-03   416   0.504E-01    0.966E-01
DAV:   8    -0.360800599063E+03    0.41274E-03   -0.10915E-03   384   0.512E-01    0.717E-01
DAV:   9    -0.360800384944E+03    0.21412E-03   -0.94684E-04   384   0.345E-01    0.542E-01
DAV:  10    -0.360800289596E+03    0.95348E-04   -0.83165E-04   384   0.462E-01    0.399E-01
DAV:  11    -0.360800267156E+03    0.22440E-04   -0.80785E-04   384   0.331E-01    0.294E-01
DAV:  12    -0.360800283519E+03   -0.16363E-04   -0.68475E-04   384   0.433E-01    0.217E-01
DAV:  13    -0.360800320124E+03   -0.36605E-04   -0.65542E-04   336   0.302E-01    0.158E-01
DAV:  14    -0.360800362645E+03   -0.42521E-04   -0.53904E-04   336   0.396E-01
   1 F= -.36080036E+03 E0= -.36080036E+03  d E =-.815254E-27
```

```
* Integrated atomic properties
# Integrable properties 1 to 4
# Id   cp   ncp   Name  Z   mult     Volume            Pop             Lap          electrons
  1    1    1      Li   3   --   2.27914952E+01  2.11247462E+00 -9.36433001E-02  2.11212035E+00
  2    2    2      Li   3   --   2.20879780E+01  2.11293406E+00 -7.30932188E-02  2.11355260E+00
  3    3    3      Li   3   --   2.48087913E+01  2.10702390E+00  3.89116768E-02  2.10743244E+00
  4    4    4      Li   3   --   2.29695243E+01  2.11089160E+00 -1.33138612E-01  2.11079158E+00
  5    5    5      Li   3   --   2.23274418E+01  2.11195897E+00  3.94597623E-02  2.11275276E+00
  6    6    6      Li   3   --   2.50574747E+01  2.10857555E+00  1.45322053E-01  2.10653945E+00
  7    7    7      O    8   --   9.14247699E+01  9.30513908E+00 -1.00079352E+01  7.32342908E+00
  8    8    8      O    8   --   9.56606227E+01  9.34971817E+00  6.98590148E-01  7.35005066E+00
  9    9    9      O    8   --   9.22288411E+01  9.31767973E+00 -2.21938681E-02  7.32847394E+00
  10   10   10     O    8   --   9.78618818E+01  9.30957412E+00 -7.36070280E-01  7.32492241E+00
  11   11   11     O    8   --   9.96718134E+01  9.34287025E+00 -3.64985160E+00  7.37425411E+00
  12   12   12     O    8   --   1.08316073E+02  9.37981894E+00  1.15093390E-01  7.35397924E+00
  13   13   13     O    8   --   1.06679905E+02  9.37994645E+00  3.03886299E-01  7.36626937E+00
  14   14   14     O    8   --   1.05591260E+02  9.34613560E+00 -6.21650642E-01  7.36859311E+00
  15   15   15     O    8   --   1.04493860E+02  9.34042411E+00  3.85910138E+00  7.36454189E+00
  16   16   16     O    8   --   8.23911248E+01  9.26885014E+00  3.31137179E-02  7.29272752E+00
  17   17   17     O    8   --   1.01338871E+02  9.39849732E+00  5.19575235E-01  7.30604778E+00
  18   18   18     O    8   --   9.20723755E+01  9.37187170E+00 -4.50841656E-01  7.31330918E+00
  19   19   19     O    8   --   8.93071624E+01  9.32717680E+00  3.61371344E-01  7.32490389E+00
  20   20   20     O    8   --   9.56137288E+01  9.44652903E+00  8.60960105E-01  7.34751126E+00
  21   21   21     O    8   --   9.49501699E+01  9.37303719E+00 -1.67188212E-01  7.33518367E+00
  22   22   22     O    8   --   9.59966726E+01  9.29609696E+00 -7.59104604E-01  7.32835859E+00
  23   23   23     O    8   --   9.59986431E+01  9.37490121E+00 -3.21184451E+00  7.36143615E+00
  24   24   24     O    8   --   1.04660708E+02  9.33898448E+00  2.61137236E-01  7.35294321E+00
  25   25   25     O    8   --   1.07656197E+02  9.44677856E+00  4.19325825E-01  7.36905347E+00
  26   26   26     O    8   --   1.06164690E+02  9.32528326E+00  4.93644365E-01  7.36565229E+00
  27   27   27     O    8   --   1.04717982E+02  9.32405382E+00  1.81121796E+00  7.36912403E+00
  28   28   28     O    8   --   8.49337047E+01  9.35477835E+00 -5.82616527E-01  7.29639370E+00
  29   29   29     O    8   --   1.00604251E+02  9.29256430E+00 -1.20700067E+00  7.30416528E+00
  30   30   30     O    8   --   9.22551717E+01  9.33949532E+00 -3.80751903E-01  7.31496434E+00
  31   31   31     Na   11  --   6.42001183E+01  1.00437440E+01  8.32314652E-01  6.13418615E+00
  32   32   32     Na   11  --   6.58863774E+01  1.00203034E+01  3.40262062E-01  6.12943014E+00
  33   33   33     Na   11  --   6.04491363E+01  1.00114005E+01  7.99040290E-01  6.14119945E+00
  34   34   34     Na   11  --   6.48165139E+01  1.02227122E+01 -1.10553089E+00  6.13302037E+00
  35   35   35     S    16  --   2.19624385E+02  1.73049694E+01 -1.03549980E+00  6.99289205E+00
  36   36   36     S    16  --   2.02368162E+02  1.68378719E+01  6.42687538E-01  7.02892365E+00
  37   37   37     S    16  --   2.17818931E+02  1.68551970E+01 -8.81706894E-01  6.99351716E+00
  38   38   38     S    16  --   2.06966173E+02  1.76415914E+01  1.31662510E-02  7.06324721E+00
  39   39   39     Cu   29  --   8.86597483E+01  2.89570711E+01  7.72639744E-02  1.06799472E+01
  40   40   40     Cu   29  --   1.04267355E+02  2.74284629E+01 -5.61372714E-01  1.06741460E+01
  41   41   41     Cu   29  --   9.07482315E+01  2.77111277E+01  7.21591869E-01  1.06802360E+01
  42   42   42     Cu   29  --   8.53846220E+01  2.88935423E+01  5.68263344E-01  1.06745740E+01
  43   43   43     Cu   29  --   1.03989296E+02  2.81941007E+01 -1.40266840E+00  1.06932108E+01
  44   44   44     Cu   29  --   8.89653370E+01  2.74364347E+01 -7.12224985E-01  1.06373276E+01
  45   45   45     Ag   47  --   1.31144314E+02  5.96701542E+01  1.07990012E+01  1.88720574E+01
  46   46   46     Ag   47  --   1.61010188E+02  4.55283791E+01 -3.04838433E+00  1.90922481E+01
  47   47   47     Ag   47  --   1.19549565E+02  4.55105991E+01  3.50468277E+00  1.88041365E+01
  48   48   48     Ag   47  --   1.62906684E+02  4.72027015E+01 -1.93563118E+00  1.91041655E+01
  49   49   49     In   49  --   1.20795362E+02  4.62018181E+01 -6.84938331E-01  1.21298184E+01
  50   50   50     In   49  --   1.02605656E+02  4.57802327E+01  1.28997689E+00  1.12665206E+01
  51   51   51     In   49  --   1.22891897E+02  4.64924134E+01  4.53775711E-01  1.21284713E+01
  52   52   52     In   49  --   1.02342693E+02  4.63622387E+01  1.76733705E+00  1.12648668E+01
  53   53   53     Sn   50  --   6.67651948E+01  4.56635103E+01  1.53165490E+00  1.14885636E+01
  54   54   54     Sn   50  --   6.81023231E+01  4.55022567E+01  2.40934739E-01  1.14748526E+01
  55   55   55     Sn   50  --   6.68495429E+01  4.60810491E+01 -1.40184252E-02  1.14835170E+01
  56   56   56     Sn   50  --   6.83408207E+01  4.57014932E+01 -2.03443718E-01  1.14956429E+01
  57   57   57     Sn   50  --   6.66966213E+01  4.56850644E+01  6.18198667E-02  1.14882526E+01
  58   58   58     Sn   50  --   6.84308966E+01  4.54663599E+01  5.10140175E-02  1.14722908E+01
  59   59   59     Sn   50  --   6.68637867E+01  4.60660366E+01  1.17601202E-01  1.14861300E+01
  60   60   60     Sn   50  --   6.83483054E+01  4.54092243E+01 -9.07544300E-02  1.14931328E+01
------------------------------------------------------------------------------------------------
  Sum                            5.71842142E+03  1.26289612E+03 -7.34166894E-12  5.20000002E+02
```

The error bar is the root of the sum of the squares of the two changes in each element's mean. It covers the settings and the choice between these two functionals, and not the choice of how to divide space.

| Element | First run (e) | Lighter settings (e) | HSE06 (e) | ± |
| --- | --- | --- | --- | --- |
| Na | +0.867 | +0.868 | +0.866 | 0.003 |
| Li | +0.893 | +0.893 | +0.889 | 0.003 |
| In | +1.280 | +1.292 | +1.303 | 0.016 |
| Cu | +0.323 | +0.328 | +0.327 | 0.005 |
| Ag | +0.030 | +0.024 | +0.032 | 0.010 |
| Sn | +2.501 | +2.502 | +2.515 | 0.012 |
| S | -1.011 | -1.024 | -1.020 | 0.014 |
| O | -1.332 | -1.333 | -1.339 | 0.007 |

Hirshfeld's rule divides space otherwise. It shares the density at each point among the atoms in proportion to their free, neutral densities, and usually gives smaller charges. Here it was applied to the smooth valence density of the first run.

```
* Integrated atomic properties
# Integrable properties 1 to 4
# Id   cp   ncp   Name  Z   mult     Volume            Pop             Lap          electrons
  1    1    1      Li   3   --   6.74504346E+01  2.89766685E+00  2.14037354E+00  2.87289481E+00
  2    2    2      Li   3   --   6.91259288E+01  2.90600814E+00  2.16793745E+00  2.88191402E+00
  3    3    3      Li   3   --   8.27912340E+01  2.86684140E+00  2.09409612E+00  2.84371345E+00
  4    4    4      Li   3   --   6.86373586E+01  2.89287679E+00  2.13908466E+00  2.86963942E+00
  5    5    5      Li   3   --   6.96682760E+01  2.90599837E+00  2.15934626E+00  2.88123889E+00
  6    6    6      Li   3   --   8.29587379E+01  2.86579642E+00  2.09524406E+00  2.84148500E+00
  7    7    7      O    8   --   5.50837782E+01  8.34243150E+00 -2.41652386E+00  6.35484707E+00
  8    8    8      O    8   --   5.51865335E+01  8.32198995E+00 -2.58432186E+00  6.33178782E+00
  9    9    9      O    8   --   5.47780656E+01  8.33839932E+00 -2.36602148E+00  6.34646424E+00
  10   10   10     O    8   --   5.65965289E+01  8.32505829E+00 -2.52414469E+00  6.32723377E+00
  11   11   11     O    8   --   5.81505001E+01  8.35215403E+00 -2.47455219E+00  6.36845396E+00
  12   12   12     O    8   --   6.13786808E+01  8.36356960E+00 -2.40754238E+00  6.37291657E+00
  13   13   13     O    8   --   6.09995269E+01  8.38371757E+00 -2.39406784E+00  6.38473193E+00
  14   14   14     O    8   --   6.04209719E+01  8.39040012E+00 -2.39232267E+00  6.38919209E+00
  15   15   15     O    8   --   6.06575123E+01  8.43041760E+00 -2.42128472E+00  6.38082978E+00
  16   16   16     O    8   --   5.04267642E+01  8.30798491E+00 -2.46334254E+00  6.29858954E+00
  17   17   17     O    8   --   5.85790134E+01  8.31671972E+00 -2.44132993E+00  6.33051568E+00
  18   18   18     O    8   --   5.50256094E+01  8.34725226E+00 -2.41580933E+00  6.33751412E+00
  19   19   19     O    8   --   5.36585733E+01  8.34649244E+00 -2.40892690E+00  6.33825701E+00
  20   20   20     O    8   --   5.51387042E+01  8.31221420E+00 -2.58370654E+00  6.32989079E+00
  21   21   21     O    8   --   5.57437956E+01  8.34558215E+00 -2.38469610E+00  6.34996651E+00
  22   22   22     O    8   --   5.58795611E+01  8.33391462E+00 -2.52646279E+00  6.32900926E+00
  23   23   23     O    8   --   5.66779101E+01  8.35278789E+00 -2.47669231E+00  6.36434500E+00
  24   24   24     O    8   --   6.03022298E+01  8.36000854E+00 -2.41229029E+00  6.37130168E+00
  25   25   25     O    8   --   6.12499491E+01  8.39705734E+00 -2.39906948E+00  6.38559199E+00
  26   26   26     O    8   --   6.06433439E+01  8.38002087E+00 -2.38047332E+00  6.38927386E+00
  27   27   27     O    8   --   6.06767180E+01  8.37996687E+00 -2.41824105E+00  6.38482118E+00
  28   28   28     O    8   --   5.20871801E+01  8.34370794E+00 -2.48501484E+00  6.31621019E+00
  29   29   29     O    8   --   5.83408142E+01  8.32695954E+00 -2.44150766E+00  6.32889988E+00
  30   30   30     O    8   --   5.50975731E+01  8.38164057E+00 -2.42500309E+00  6.33793118E+00
  31   31   31     Na   11  --   1.23585344E+02  1.07501804E+01  1.35152555E+00  6.78907587E+00
  32   32   32     Na   11  --   1.31439414E+02  1.06957592E+01  1.33408604E+00  6.77346513E+00
  33   33   33     Na   11  --   1.16544157E+02  1.07492404E+01  1.33208370E+00  6.79934732E+00
  34   34   34     Na   11  --   1.29344475E+02  1.08019306E+01  1.32675966E+00  6.77899158E+00
  35   35   35     S    16  --   1.49038995E+02  1.59460221E+01 -7.62973845E-01  6.17653775E+00
  36   36   36     S    16  --   1.38505595E+02  1.59980237E+01 -2.60387605E-01  6.22399259E+00
  37   37   37     S    16  --   1.48652370E+02  1.60473661E+01 -7.51782487E-01  6.18002825E+00
  38   38   38     S    16  --   1.40827930E+02  1.65521007E+01 -3.58166242E-01  6.25439197E+00
  39   39   39     Cu   29  --   9.54202313E+01  2.98258115E+01 -8.74765935E-02  1.08827006E+01
  40   40   40     Cu   29  --   1.04072255E+02  2.89308294E+01 -2.49196562E-01  1.08456127E+01
  41   41   41     Cu   29  --   9.69085212E+01  2.81373296E+01  1.57269956E-01  1.08673018E+01
  42   42   42     Cu   29  --   9.33972609E+01  2.79322847E+01 -1.22787813E-02  1.08963606E+01
  43   43   43     Cu   29  --   1.05183134E+02  3.25957565E+01 -2.68814065E-01  1.08510489E+01
  44   44   44     Cu   29  --   9.71151527E+01  2.80501495E+01 -1.47538161E-02  1.08694426E+01
  45   45   45     Ag   47  --   1.27621686E+02  4.52389076E+01 -3.65738221E-01  1.88140364E+01
  46   46   46     Ag   47  --   1.44538266E+02  4.55230224E+01 -7.14507733E-01  1.88682945E+01
  47   47   47     Ag   47  --   1.21356165E+02  4.55505890E+01 -1.46624713E-01  1.87985191E+01
  48   48   48     Ag   47  --   1.45211060E+02  4.59144107E+01 -7.04632550E-01  1.88677380E+01
  49   49   49     In   49  --   1.49769319E+02  4.74435183E+01  1.70527644E+00  1.28229125E+01
  50   50   50     In   49  --   1.61514885E+02  4.99127468E+01  2.46683340E+00  1.24712061E+01
  51   51   51     In   49  --   1.51497135E+02  5.36092701E+01  1.67451408E+00  1.28169343E+01
  52   52   52     In   49  --   1.60418540E+02  4.70603898E+01  2.47368962E+00  1.24736827E+01
  53   53   53     Sn   50  --   1.30979741E+02  4.79720275E+01  4.57315261E+00  1.34119026E+01
  54   54   54     Sn   50  --   1.38295178E+02  5.32589538E+01  4.59254762E+00  1.33903958E+01
  55   55   55     Sn   50  --   1.33009930E+02  4.82918043E+01  4.67614979E+00  1.34273833E+01
  56   56   56     Sn   50  --   1.34071480E+02  4.78320587E+01  4.51229208E+00  1.33925507E+01
  57   57   57     Sn   50  --   1.30350556E+02  4.78253633E+01  4.57262984E+00  1.34092588E+01
  58   58   58     Sn   50  --   1.39639419E+02  4.87216845E+01  4.59965103E+00  1.33878487E+01
  59   59   59     Sn   50  --   1.32591488E+02  4.77942166E+01  4.66898683E+00  1.34253613E+01
  60   60   60     Sn   50  --   1.34109929E+02  4.80869796E+01  4.52715074E+00  1.33942155E+01
------------------------------------------------------------------------------------------------
  Sum                            5.71842142E+03  1.27086436E+03 -8.29632363E-10  5.19999999E+02
```

critic2 took 36.6 s, reading the grids included, with 16 threads (AMD EPYC).

| Element | Valence | Mean N | Hirshfeld charge (e) | Bader charge (e) |
| --- | --- | --- | --- | --- |
| Na | 7 | 6.785 | +0.215 | +0.867 |
| Li | 3 | 2.865 | +0.135 | +0.893 |
| In | 13 | 12.646 | +0.354 | +1.280 |
| Cu | 11 | 10.869 | +0.131 | +0.323 |
| Ag | 19 | 18.837 | +0.163 | +0.030 |
| Sn | 14 | 13.405 | +0.595 | +2.501 |
| S | 6 | 6.209 | -0.209 | -1.011 |
| O | 6 | 6.352 | -0.352 | -1.332 |

The nominal charges are oxidation states that were assumed with the composition, and not calculated, so they need not be this structure's. Against them the mean Bader charges are Na +0.87 for +1 (87%), Li +0.89 for +1 (89%), In +1.28 for +1 (128%), Cu +0.32 for +1 (32%), Ag +0.03 for +1 (3%), Sn +2.50 for +4 (63%), S -1.01 for -2 (51%) and O -1.33 for -2 (67%).

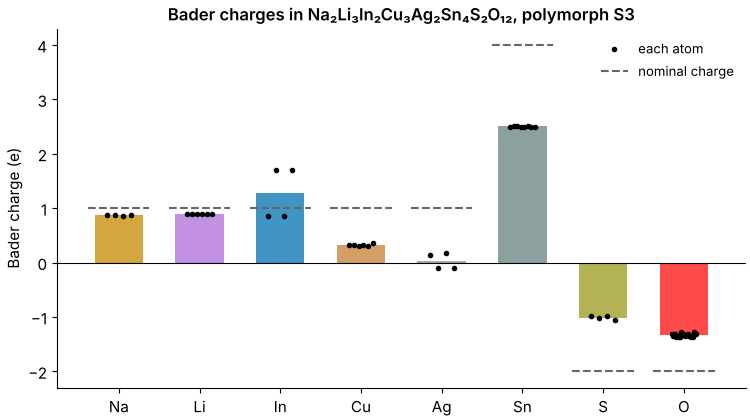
The Bader charge of each atom (dots) and each element's mean (bars), with the assumed nominal charges (dashed).

Neighbours are pairs with no third atom in the sphere that they span, and within 1.2 times either atom's nearest distance, with each distance scaled by the two covalent radii. A contact with under a fifth of the density of the densest one between the same elements is left out, as is one whose line dips twice. Along each pair's straight line the density of all electrons was interpolated, and its least value found. That lies close to the bond critical point of an unbent bond. It is low where closed shells touch, and higher where electrons are shared. Its place divides the distance into two radii.

| Pair | Distance (Å) | In the cell | Least density (e/Å³) | First radius (Å) | Second radius (Å) |
| --- | --- | --- | --- | --- | --- |
| Sn4–O7 | 2.018 | 1 | 0.759 | 1.03 | 0.99 |
| Sn5–O18 | 2.018 | 1 | 0.761 | 1.03 | 0.99 |
| Sn2–O8 | 2.022 | 1 | 0.755 | 1.03 | 0.99 |
| Sn6–O20 | 2.022 | 1 | 0.753 | 1.03 | 0.99 |
| Sn8–O19 | 2.022 | 1 | 0.753 | 1.03 | 0.99 |
| Sn1–O6 | 2.024 | 1 | 0.751 | 1.03 | 0.99 |
| Sn6–O18 | 2.027 | 1 | 0.744 | 1.03 | 0.99 |
| Sn4–O9 | 2.028 | 1 | 0.741 | 1.03 | 0.99 |
| Sn2–O6 | 2.030 | 1 | 0.741 | 1.04 | 0.99 |
| Sn8–O21 | 2.030 | 1 | 0.737 | 1.04 | 0.99 |
| Sn1–O1 | 2.035 | 1 | 0.731 | 1.04 | 1.00 |
| Sn7–O9 | 2.047 | 1 | 0.710 | 1.04 | 1.00 |
| Sn5–O13 | 2.048 | 1 | 0.708 | 1.04 | 1.00 |
| Sn3–O7 | 2.049 | 1 | 0.707 | 1.04 | 1.00 |
| Sn3–O21 | 2.052 | 1 | 0.701 | 1.05 | 1.01 |
| Sn7–O19 | 2.052 | 1 | 0.702 | 1.05 | 1.01 |
| Sn7–O20 | 2.054 | 1 | 0.700 | 1.05 | 1.01 |
| Sn4–O5 | 2.058 | 1 | 0.697 | 1.05 | 1.01 |
| Sn3–O8 | 2.059 | 1 | 0.693 | 1.05 | 1.01 |
| Sn7–O24 | 2.062 | 1 | 0.688 | 1.05 | 1.01 |
| Sn6–O1 | 2.068 | 1 | 0.672 | 1.05 | 1.01 |
| Sn8–O17 | 2.070 | 1 | 0.678 | 1.06 | 1.01 |
| Sn3–O12 | 2.073 | 1 | 0.670 | 1.06 | 1.02 |
| Sn5–O15 | 2.080 | 1 | 0.661 | 1.06 | 1.02 |
| Sn7–O23 | 2.082 | 1 | 0.648 | 1.06 | 1.02 |
| Sn1–O5 | 2.088 | 1 | 0.647 | 1.06 | 1.02 |
| Sn2–O16 | 2.089 | 1 | 0.636 | 1.07 | 1.02 |
| Sn3–O11 | 2.089 | 1 | 0.636 | 1.07 | 1.02 |
| Sn1–O4 | 2.093 | 1 | 0.630 | 1.07 | 1.03 |
| Sn5–O17 | 2.093 | 1 | 0.638 | 1.07 | 1.03 |
| Sn5–O14 | 2.094 | 1 | 0.633 | 1.07 | 1.03 |
| Sn1–O3 | 2.095 | 1 | 0.635 | 1.07 | 1.03 |
| Sn4–O2 | 2.095 | 1 | 0.625 | 1.07 | 1.03 |
| Sn3–O22 | 2.097 | 1 | 0.625 | 1.07 | 1.03 |
| Sn2–O13 | 2.098 | 1 | 0.628 | 1.07 | 1.03 |
| Sn8–O14 | 2.099 | 1 | 0.619 | 1.07 | 1.03 |
| Sn1–O2 | 2.103 | 1 | 0.621 | 1.07 | 1.03 |
| Sn5–O16 | 2.104 | 1 | 0.615 | 1.07 | 1.03 |
| Sn2–O3 | 2.109 | 1 | 0.616 | 1.08 | 1.03 |
| Sn6–O4 | 2.109 | 1 | 0.606 | 1.08 | 1.03 |
| Sn6–O15 | 2.121 | 1 | 0.600 | 1.08 | 1.04 |
| Sn2–O11 | 2.124 | 1 | 0.588 | 1.08 | 1.04 |
| Sn6–O23 | 2.129 | 1 | 0.582 | 1.09 | 1.04 |
| Sn4–O12 | 2.131 | 1 | 0.589 | 1.09 | 1.04 |
| Sn7–O10 | 2.131 | 1 | 0.576 | 1.09 | 1.04 |
| Sn8–O24 | 2.137 | 1 | 0.581 | 1.09 | 1.05 |
| Sn8–O22 | 2.165 | 1 | 0.534 | 1.10 | 1.06 |
| Sn4–O10 | 2.195 | 1 | 0.498 | 1.12 | 1.08 |
| In2–O11 | 2.064 | 1 | 0.652 | 1.07 | 0.99 |
| In4–O23 | 2.065 | 1 | 0.650 | 1.07 | 0.99 |
| In2–O4 | 2.074 | 1 | 0.636 | 1.08 | 1.00 |
| In4–O16 | 2.089 | 1 | 0.614 | 1.09 | 1.00 |
| In4–O22 | 2.096 | 1 | 0.606 | 1.07 | 1.03 |
| In2–O10 | 2.135 | 1 | 0.553 | 1.09 | 1.05 |
| In3–O14 | 2.176 | 1 | 0.499 | 1.11 | 1.07 |
| In1–O2 | 2.187 | 1 | 0.487 | 1.12 | 1.07 |
| Cu2–O3 | 1.941 | 1 | 0.632 | 0.95 | 0.99 |
| Cu3–O10 | 1.968 | 1 | 0.595 | 0.96 | 1.00 |
| Cu6–O13 | 1.971 | 1 | 0.587 | 0.97 | 1.01 |
| Cu5–O15 | 1.992 | 1 | 0.559 | 0.98 | 1.02 |
| Cu1–O12 | 2.008 | 1 | 0.534 | 0.98 | 1.02 |
| Cu4–O24 | 2.034 | 1 | 0.503 | 1.00 | 1.04 |
| Cu2–S2 | 2.207 | 1 | 0.597 | 1.04 | 1.17 |
| Cu5–S4 | 2.243 | 1 | 0.557 | 1.03 | 1.21 |
| Cu6–S2 | 2.331 | 1 | 0.469 | 1.07 | 1.26 |
| Cu1–S2 | 2.361 | 1 | 0.442 | 1.09 | 1.27 |
| Cu4–S4 | 2.362 | 1 | 0.441 | 1.09 | 1.28 |
| In4–S3 | 2.449 | 1 | 0.505 | 1.18 | 1.27 |
| In2–S1 | 2.450 | 1 | 0.506 | 1.18 | 1.27 |
| In3–S3 | 2.625 | 1 | 0.354 | 1.23 | 1.39 |
| In1–S1 | 2.645 | 1 | 0.342 | 1.24 | 1.40 |
| Ag1–S4 | 2.530 | 1 | 0.401 | 1.24 | 1.29 |
| Ag4–S1 | 2.567 | 1 | 0.378 | 1.26 | 1.31 |
| Ag2–S3 | 2.576 | 1 | 0.371 | 1.26 | 1.31 |
| Ag1–O1 | 2.257 | 1 | 0.409 | 1.17 | 1.08 |
| Ag3–O22 | 2.398 | 1 | 0.303 | 1.25 | 1.15 |
| Ag3–O17 | 2.494 | 1 | 0.249 | 1.30 | 1.20 |
| Cu3–Ag1 | 2.433 | 1 | 0.406 | 1.12 | 1.31 |
| Cu6–Ag3 | 2.462 | 1 | 0.372 | 1.16 | 1.30 |
| Cu4–Ag4 | 2.620 | 1 | 0.294 | 1.21 | 1.41 |
| Cu4–Ag3 | 2.650 | 1 | 0.260 | 1.25 | 1.40 |
| Cu1–Ag2 | 2.676 | 1 | 0.267 | 1.26 | 1.42 |
| Cu2–Ag1 | 2.685 | 1 | 0.253 | 1.26 | 1.42 |
| Cu3–Ag4 | 2.707 | 1 | 0.241 | 1.30 | 1.41 |
| Cu4–Ag1 | 2.762 | 1 | 0.217 | 1.33 | 1.44 |
| Cu6–Ag2 | 2.775 | 1 | 0.217 | 1.30 | 1.47 |
| Cu5–Ag3 | 2.801 | 1 | 0.228 | 1.32 | 1.48 |
| Cu1–Ag3 | 2.928 | 1 | 0.160 | 1.41 | 1.52 |
| In1–Cu1 | 2.584 | 1 | 0.312 | 1.34 | 1.24 |
| In3–Cu5 | 2.634 | 1 | 0.289 | 1.37 | 1.26 |
| In3–Cu4 | 2.643 | 1 | 0.288 | 1.37 | 1.27 |
| In1–Cu3 | 2.733 | 1 | 0.260 | 1.42 | 1.31 |
| In1–Cu2 | 2.737 | 1 | 0.241 | 1.42 | 1.31 |
| In3–Cu6 | 2.981 | 1 | 0.198 | 1.55 | 1.43 |
| Cu1–Cu2 | 2.469 | 1 | 0.313 | 1.23 | 1.23 |
| Cu4–Cu5 | 2.516 | 1 | 0.288 | 1.26 | 1.26 |
| Cu1–Cu3 | 2.560 | 1 | 0.258 | 1.28 | 1.28 |
| Cu2–Cu6 | 2.647 | 1 | 0.225 | 1.32 | 1.32 |
| Cu5–Cu6 | 2.650 | 1 | 0.229 | 1.32 | 1.32 |
| Cu3–Cu4 | 2.702 | 1 | 0.206 | 1.35 | 1.35 |
| Cu1–Cu6 | 2.847 | 1 | 0.175 | 1.42 | 1.42 |
| In1–Ag2 | 2.719 | 1 | 0.334 | 1.33 | 1.39 |
| In3–Ag4 | 2.749 | 1 | 0.319 | 1.35 | 1.40 |
| In3–Ag3 | 2.810 | 1 | 0.271 | 1.38 | 1.43 |
| In1–Ag1 | 2.818 | 1 | 0.278 | 1.38 | 1.44 |
| In3–Ag2 | 2.989 | 1 | 0.182 | 1.46 | 1.52 |
| In1–Ag4 | 3.061 | 1 | 0.164 | 1.50 | 1.56 |
| In2–Ag4 | 3.386 | 1 | 0.107 | 1.69 | 1.69 |
| Li3–O20 | 1.890 | 1 | 0.234 | 0.72 | 1.17 |
| Li1–O21 | 1.895 | 1 | 0.236 | 0.72 | 1.17 |
| Li2–O6 | 1.901 | 1 | 0.227 | 0.72 | 1.18 |
| Li6–O8 | 1.902 | 1 | 0.227 | 0.72 | 1.18 |
| Li3–O7 | 1.903 | 1 | 0.227 | 0.72 | 1.18 |
| Li4–O9 | 1.903 | 1 | 0.231 | 0.72 | 1.18 |
| Li6–O19 | 1.913 | 1 | 0.220 | 0.73 | 1.19 |
| Li5–O18 | 1.918 | 1 | 0.216 | 0.73 | 1.19 |
| Li4–O1 | 1.924 | 1 | 0.216 | 0.73 | 1.19 |
| Li1–O13 | 1.938 | 1 | 0.208 | 0.72 | 1.22 |
| Li3–O3 | 1.951 | 1 | 0.198 | 0.74 | 1.21 |
| Li6–O15 | 1.954 | 1 | 0.198 | 0.72 | 1.23 |
| Li1–O2 | 1.979 | 1 | 0.186 | 0.73 | 1.25 |
| Li4–O14 | 1.982 | 1 | 0.185 | 0.73 | 1.25 |
| Li2–O17 | 1.998 | 1 | 0.177 | 0.74 | 1.26 |
| Li5–O5 | 2.002 | 1 | 0.174 | 0.74 | 1.26 |
| Li2–O12 | 2.040 | 1 | 0.158 | 0.75 | 1.29 |
| Li5–O24 | 2.049 | 1 | 0.154 | 0.76 | 1.29 |
| Ag2–Ag3 | 2.906 | 1 | 0.204 | 1.45 | 1.45 |
| Ag1–Ag4 | 2.936 | 1 | 0.203 | 1.47 | 1.47 |
| Li5–S4 | 2.531 | 1 | 0.105 | 0.84 | 1.70 |
| Li2–S2 | 2.545 | 1 | 0.101 | 0.84 | 1.71 |
| Na1–O5 | 2.372 | 1 | 0.132 | 1.07 | 1.30 |
| Na4–O20 | 2.421 | 1 | 0.118 | 1.09 | 1.33 |
| Na4–O19 | 2.438 | 1 | 0.112 | 1.10 | 1.34 |
| Na2–O8 | 2.440 | 1 | 0.112 | 1.07 | 1.37 |
| Na3–O16 | 2.445 | 1 | 0.112 | 1.10 | 1.34 |
| Na3–O17 | 2.449 | 1 | 0.112 | 1.08 | 1.37 |
| Na2–O7 | 2.462 | 1 | 0.106 | 1.08 | 1.38 |
| Na2–O21 | 2.528 | 1 | 0.091 | 1.11 | 1.42 |
| Na3–O18 | 2.540 | 1 | 0.089 | 1.12 | 1.42 |
| Na4–O9 | 2.558 | 1 | 0.086 | 1.13 | 1.43 |
| Na1–O4 | 2.592 | 1 | 0.079 | 1.14 | 1.45 |
| Na1–O6 | 2.685 | 1 | 0.064 | 1.18 | 1.50 |
| Li5–Cu4 | 2.602 | 1 | 0.081 | 0.91 | 1.69 |
| Li2–Cu1 | 2.633 | 1 | 0.080 | 0.90 | 1.74 |
| Na4–S4 | 2.793 | 1 | 0.095 | 1.12 | 1.68 |
| Na3–S4 | 2.808 | 1 | 0.094 | 1.12 | 1.68 |
| Na2–S2 | 2.879 | 1 | 0.080 | 1.15 | 1.73 |
| Na3–S3 | 2.913 | 1 | 0.073 | 1.17 | 1.75 |
| Na1–S1 | 3.013 | 1 | 0.059 | 1.21 | 1.81 |
| Na2–S3 | 3.037 | 1 | 0.057 | 1.21 | 1.82 |
| Na1–S2 | 3.038 | 1 | 0.061 | 1.22 | 1.82 |
| Na4–S1 | 3.054 | 1 | 0.056 | 1.22 | 1.83 |
| Na1–S4 | 3.099 | 1 | 0.051 | 1.24 | 1.86 |
| Na3–S2 | 3.103 | 1 | 0.050 | 1.24 | 1.86 |
| Na4–Sn7 | 2.984 | 1 | 0.068 | 1.22 | 1.76 |
| Na2–Sn3 | 3.003 | 1 | 0.067 | 1.20 | 1.80 |
| Na3–Sn5 | 3.033 | 1 | 0.065 | 1.21 | 1.82 |
| Na1–Sn1 | 3.091 | 1 | 0.060 | 1.24 | 1.85 |
| Li2–Ag3 | 2.953 | 1 | 0.056 | 1.00 | 1.95 |
| Li1–Ag2 | 3.027 | 1 | 0.044 | 0.97 | 2.06 |
| Li4–Ag4 | 3.080 | 1 | 0.039 | 0.99 | 2.09 |
| Na3–Cu5 | 3.127 | 1 | 0.056 | 1.25 | 1.88 |
| Na1–Cu2 | 3.140 | 1 | 0.049 | 1.26 | 1.88 |
| Na1–Cu3 | 3.224 | 1 | 0.040 | 1.32 | 1.90 |
| Na1–Cu1 | 3.352 | 1 | 0.040 | 1.31 | 2.04 |
| Na3–Ag3 | 2.977 | 1 | 0.060 | 1.22 | 1.76 |
| Na4–Ag4 | 3.161 | 1 | 0.045 | 1.26 | 1.90 |
| Na2–Ag2 | 3.243 | 1 | 0.040 | 1.30 | 1.95 |
| Na1–Ag1 | 3.468 | 1 | 0.039 | 1.32 | 2.15 |
| Li4–Li5 | 2.773 | 1 | 0.021 | 1.25 | 1.53 |
| Li1–Li2 | 2.790 | 1 | 0.020 | 1.26 | 1.53 |

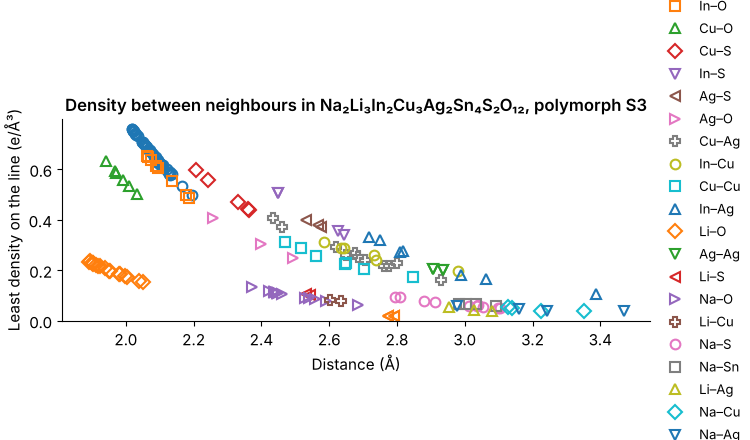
The least electron density on the straight line between each pair of neighbours, against their distance.

This is the density in e/Å³ along the densest contact of each pair of elements, against the share of the way from the first atom to the second.

| Share | Sn–O, 2.02 Å | In–O, 2.06 Å | Cu–O, 1.94 Å | Cu–S, 2.21 Å | In–S, 2.45 Å | Ag–S, 2.53 Å | Ag–O, 2.26 Å | Cu–Ag, 2.43 Å | In–Cu, 2.58 Å | Cu–Cu, 2.47 Å | In–Ag, 2.72 Å | Li–O, 1.90 Å | Ag–Ag, 2.91 Å | Li–S, 2.53 Å | Na–O, 2.37 Å | Li–Cu, 2.60 Å | Na–S, 2.79 Å | Na–Sn, 2.98 Å | Li–Ag, 2.95 Å | Na–Cu, 3.13 Å | Na–Ag, 2.98 Å | Li–Li, 2.77 Å |
| --- | --- | --- | --- | --- | --- | --- | --- | --- | --- | --- | --- | --- | --- | --- | --- | --- | --- | --- | --- | --- | --- | --- |
| 0.15 | 33.7 | 30.1 | 39.7 | 31 | 23.2 | 18.2 | 22.1 | 23.9 | 21.5 | 23.1 | 19.9 | 4.43 | 14.8 | 1.73 | 10.7 | 1.57 | 6.63 | 5.3 | 0.955 | 4.49 | 5.34 | 1.21 |
| 0.20 | 22.1 | 19.6 | 20.3 | 13.1 | 13.1 | 10.8 | 14.1 | 8.84 | 11 | 8.4 | 9.25 | 1.75 | 7.1 | 0.542 | 4.29 | 0.478 | 2.21 | 1.63 | 0.261 | 1.31 | 1.66 | 0.336 |
| 0.25 | 12.2 | 11.2 | 8.92 | 5.14 | 5.78 | 5.11 | 7.84 | 3.23 | 4.53 | 3.06 | 3.57 | 0.746 | 2.88 | 0.2 | 1.68 | 0.172 | 0.748 | 0.52 | 0.0949 | 0.401 | 0.527 | 0.102 |
| 0.30 | 5.88 | 5.51 | 3.87 | 2.16 | 2.44 | 2.28 | 3.84 | 1.36 | 1.87 | 1.28 | 1.45 | 0.37 | 1.21 | 0.113 | 0.676 | 0.0931 | 0.275 | 0.186 | 0.0599 | 0.141 | 0.185 | 0.0419 |
| 0.35 | 2.79 | 2.64 | 1.8 | 1.09 | 1.14 | 1.08 | 1.85 | 0.718 | 0.887 | 0.661 | 0.711 | 0.247 | 0.575 | 0.108 | 0.296 | 0.0806 | 0.128 | 0.089 | 0.0559 | 0.0688 | 0.0835 | 0.0259 |
| 0.40 | 1.45 | 1.36 | 0.982 | 0.712 | 0.669 | 0.604 | 0.945 | 0.484 | 0.515 | 0.425 | 0.447 | 0.245 | 0.325 | 0.137 | 0.161 | 0.0882 | 0.0951 | 0.0683 | 0.0614 | 0.0555 | 0.0602 | 0.0215 |
| 0.45 | 0.92 | 0.828 | 0.687 | 0.604 | 0.522 | 0.431 | 0.554 | 0.409 | 0.37 | 0.334 | 0.353 | 0.311 | 0.229 | 0.189 | 0.132 | 0.106 | 0.111 | 0.0752 | 0.0735 | 0.0616 | 0.0664 | 0.0206 |
| 0.50 | 0.765 | 0.66 | 0.636 | 0.618 | 0.513 | 0.403 | 0.418 | 0.426 | 0.317 | 0.313 | 0.335 | 0.436 | 0.204 | 0.267 | 0.161 | 0.136 | 0.159 | 0.0963 | 0.0975 | 0.077 | 0.0919 | 0.0212 |
| 0.55 | 0.811 | 0.688 | 0.736 | 0.712 | 0.582 | 0.458 | 0.431 | 0.531 | 0.318 | 0.336 | 0.373 | 0.64 | 0.234 | 0.383 | 0.241 | 0.183 | 0.239 | 0.133 | 0.146 | 0.104 | 0.145 | 0.0226 |
| 0.60 | 1.01 | 0.867 | 0.99 | 0.856 | 0.712 | 0.58 | 0.559 | 0.793 | 0.379 | 0.429 | 0.499 | 0.97 | 0.335 | 0.551 | 0.387 | 0.273 | 0.367 | 0.202 | 0.249 | 0.149 | 0.251 | 0.025 |
| 0.65 | 1.4 | 1.23 | 1.44 | 1.03 | 0.89 | 0.763 | 0.842 | 1.4 | 0.562 | 0.663 | 0.827 | 1.5 | 0.588 | 0.776 | 0.649 | 0.474 | 0.56 | 0.353 | 0.489 | 0.233 | 0.487 | 0.0306 |
| 0.70 | 2.03 | 1.84 | 2.15 | 1.22 | 1.1 | 0.989 | 1.37 | 2.79 | 1.05 | 1.27 | 1.67 | 2.3 | 1.23 | 1.04 | 1.13 | 0.971 | 0.819 | 0.76 | 1.09 | 0.433 | 1.07 | 0.0472 |
| 0.75 | 3.02 | 2.81 | 3.23 | 1.49 | 1.32 | 1.23 | 2.27 | 5.9 | 2.49 | 3.03 | 3.81 | 3.5 | 2.89 | 1.32 | 1.97 | 2.38 | 1.12 | 2.04 | 2.66 | 0.995 | 2.58 | 0.107 |
| 0.80 | 4.43 | 4.24 | 4.74 | 2.79 | 1.94 | 1.74 | 3.73 | 11.7 | 7.02 | 8.34 | 8.77 | 5.14 | 7.08 | 1.82 | 3.39 | 6.8 | 1.46 | 6.21 | 6.7 | 2.94 | 6.51 | 0.341 |
| 0.85 | 6.22 | 6.06 | 6.64 | 10.9 | 6.61 | 5.59 | 5.77 | 19 | 20.5 | 23 | 16.4 | 7.21 | 14.7 | 5.61 | 5.47 | 20 | 3.48 | 17.3 | 14.3 | 10.6 | 14.1 | 1.22 |

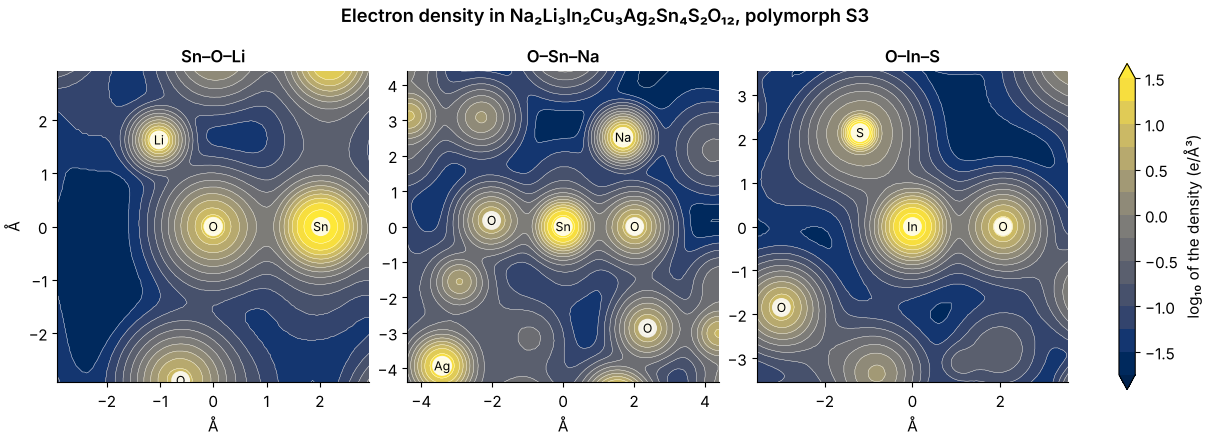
The density of all electrons in planes through Sn–O–Li, O–Sn–Na and O–In–S, with contours a quarter of a decade apart. Atoms within 0.35 Å of a plane are labelled.

The electron localisation function, ELF, is near 1 where electrons pair, 0.5 in a uniform gas, and near 0 between closed shells. It was found from the smooth valence orbitals on a grid of 54×56×64 points, so it is only qualitative near a nucleus, and means nothing inside the cores. These are its values along the same lines.

| Share | Sn–O | In–O | Cu–O | Cu–S | In–S | Ag–S | Ag–O | Cu–Ag | In–Cu | Cu–Cu | In–Ag | Li–O | Ag–Ag | Li–S | Na–O | Li–Cu | Na–S | Na–Sn | Li–Ag | Na–Cu | Na–Ag | Li–Li |
| --- | --- | --- | --- | --- | --- | --- | --- | --- | --- | --- | --- | --- | --- | --- | --- | --- | --- | --- | --- | --- | --- | --- |
| 0.25 | 0.04 | 0.04 | 0.04 | 0.10 | 0.10 | 0.58 | 0.62 | 0.14 | 0.15 | 0.16 | 0.17 | 0.52 | 0.53 | 0.10 | 0.33 | 0.04 | 0.32 | 0.27 | 0.02 | 0.26 | 0.30 | 0.04 |
| 0.30 | 0.11 | 0.10 | 0.09 | 0.17 | 0.19 | 0.46 | 0.55 | 0.20 | 0.24 | 0.21 | 0.25 | 0.09 | 0.38 | 0.01 | 0.28 | 0.01 | 0.14 | 0.08 | 0.01 | 0.06 | 0.11 | 0.01 |
| 0.35 | 0.19 | 0.16 | 0.12 | 0.19 | 0.22 | 0.29 | 0.41 | 0.19 | 0.27 | 0.20 | 0.26 | 0.00 | 0.25 | 0.07 | 0.11 | 0.03 | 0.03 | 0.01 | 0.02 | 0.01 | 0.01 | 0.00 |
| 0.40 | 0.24 | 0.18 | 0.12 | 0.20 | 0.21 | 0.17 | 0.25 | 0.19 | 0.25 | 0.19 | 0.25 | 0.07 | 0.18 | 0.31 | 0.03 | 0.06 | 0.03 | 0.02 | 0.04 | 0.03 | 0.02 | 0.01 |
| 0.45 | 0.26 | 0.17 | 0.12 | 0.29 | 0.28 | 0.16 | 0.12 | 0.24 | 0.25 | 0.23 | 0.31 | 0.33 | 0.14 | 0.66 | 0.03 | 0.10 | 0.17 | 0.03 | 0.06 | 0.09 | 0.05 | 0.01 |
| 0.50 | 0.30 | 0.18 | 0.21 | 0.51 | 0.47 | 0.27 | 0.09 | 0.26 | 0.27 | 0.26 | 0.34 | 0.64 | 0.13 | 0.81 | 0.14 | 0.12 | 0.53 | 0.06 | 0.08 | 0.15 | 0.11 | 0.01 |
| 0.55 | 0.44 | 0.34 | 0.45 | 0.70 | 0.70 | 0.51 | 0.20 | 0.26 | 0.25 | 0.24 | 0.28 | 0.81 | 0.16 | 0.86 | 0.46 | 0.14 | 0.77 | 0.09 | 0.11 | 0.18 | 0.16 | 0.01 |
| 0.60 | 0.64 | 0.59 | 0.69 | 0.79 | 0.81 | 0.72 | 0.43 | 0.29 | 0.19 | 0.20 | 0.24 | 0.86 | 0.20 | 0.89 | 0.69 | 0.14 | 0.84 | 0.11 | 0.17 | 0.19 | 0.21 | 0.01 |
| 0.65 | 0.78 | 0.76 | 0.82 | 0.81 | 0.84 | 0.81 | 0.70 | 0.38 | 0.18 | 0.20 | 0.28 | 0.87 | 0.27 | 0.90 | 0.80 | 0.17 | 0.87 | 0.17 | 0.25 | 0.18 | 0.28 | 0.01 |
| 0.70 | 0.82 | 0.82 | 0.85 | 0.78 | 0.83 | 0.82 | 0.84 | 0.49 | 0.21 | 0.21 | 0.41 | 0.87 | 0.39 | 0.89 | 0.84 | 0.20 | 0.88 | 0.23 | 0.38 | 0.19 | 0.39 | 0.00 |
| 0.75 | 0.80 | 0.82 | 0.82 | 0.68 | 0.76 | 0.77 | 0.85 | 0.58 | 0.19 | 0.16 | 0.55 | 0.85 | 0.53 | 0.85 | 0.86 | 0.19 | 0.86 | 0.19 | 0.52 | 0.22 | 0.52 | 0.08 |

| Pair | Mean ELF where the density is least |
| --- | --- |
| Sn–O | 0.29 |
| In–O | 0.20 |
| Cu–O | 0.16 |
| Cu–S | 0.31 |
| In–S | 0.33 |
| Ag–S | 0.24 |
| Ag–O | 0.10 |
| Cu–Ag | 0.19 |
| In–Cu | 0.29 |
| Cu–Cu | 0.22 |
| In–Ag | 0.25 |
| Li–O | 0.02 |
| Ag–Ag | 0.14 |
| Li–S | 0.03 |
| Na–O | 0.02 |
| Li–Cu | 0.03 |
| Na–S | 0.02 |
| Na–Sn | 0.02 |
| Li–Ag | 0.02 |
| Na–Cu | 0.02 |
| Na–Ag | 0.02 |
| Li–Li | 0.01 |

Its maxima above 0.6 that lie over 0.45 Å from every nucleus mark bonding pairs, lone pairs, or the closed outer shell of an anion or a cation. One this close to a heavy atom can lie inside its core. In a void with almost no density the function is unreliable. Those over 0.5 Å beyond the nearest atom's covalent radius aren't listed. This is the highest beside each site.

| Nearest site | ELF | Fractional position | Distance (Å) | Next nearest | Its distance (Å) |
| --- | --- | --- | --- | --- | --- |
| S1 | 0.90 | 0.759 0.107 0.156 | 0.87 | Na1 | 2.42 |
| S3 | 0.90 | 0.759 0.125 0.672 | 0.83 | Na3 | 2.46 |
| S4 | 0.90 | 0.593 0.786 0.906 | 0.86 | Li5 | 1.69 |
| S2 | 0.90 | 0.593 0.786 0.422 | 0.90 | Li2 | 1.69 |
| O24 | 0.88 | 0.352 0.518 0.859 | 0.60 | Li5 | 1.50 |
| O13 | 0.88 | 0.093 0.679 0.469 | 0.59 | Li1 | 1.39 |
| O3 | 0.88 | 0.093 0.929 0.219 | 0.61 | Li3 | 1.38 |
| O23 | 0.88 | 0.426 0.143 0.891 | 0.63 | Sn6 | 2.27 |
| O14 | 0.88 | 0.074 0.536 0.797 | 0.60 | Li4 | 1.38 |
| O11 | 0.88 | 0.426 0.143 0.391 | 0.60 | Sn2 | 2.24 |
| O12 | 0.88 | 0.352 0.518 0.359 | 0.59 | Li2 | 1.51 |
| O2 | 0.88 | 0.074 0.536 0.297 | 0.60 | Li1 | 1.38 |
| O16 | 0.88 | 0.407 0.929 0.578 | 0.59 | Na3 | 1.94 |
| O4 | 0.88 | 0.407 0.929 0.062 | 0.59 | Na1 | 2.17 |
| O1 | 0.88 | 0.074 0.661 0.969 | 0.67 | Li4 | 1.27 |
| O6 | 0.88 | 0.352 0.768 0.359 | 0.60 | Li2 | 1.31 |
| O18 | 0.88 | 0.352 0.768 0.859 | 0.61 | Li5 | 1.32 |
| O15 | 0.88 | 0.074 0.929 0.719 | 0.66 | Li6 | 1.30 |
| O17 | 0.88 | 0.333 0.625 0.547 | 0.60 | Li2 | 1.47 |
| O5 | 0.88 | 0.333 0.625 0.047 | 0.60 | Li5 | 1.48 |
| O20 | 0.88 | 0.111 0.054 0.047 | 0.61 | Li3 | 1.32 |
| O8 | 0.88 | 0.111 0.054 0.547 | 0.63 | Li6 | 1.31 |
| O9 | 0.88 | 0.111 0.429 0.984 | 0.63 | Li4 | 1.31 |
| O21 | 0.88 | 0.111 0.429 0.484 | 0.63 | Li1 | 1.32 |
| O19 | 0.87 | 0.093 0.161 0.734 | 0.63 | Li6 | 1.30 |
| O7 | 0.87 | 0.111 0.179 0.219 | 0.64 | Li3 | 1.31 |
| O22 | 0.86 | 0.426 0.375 0.578 | 0.55 | Ag3 | 1.88 |
| O10 | 0.85 | 0.333 0.339 0.125 | 0.62 | Sn4 | 1.62 |
| Ag1 | 0.63 | 0.778 0.679 0.016 | 0.52 | S4 | 2.12 |
| Ag3 | 0.62 | 0.611 0.589 0.562 | 0.53 | Cu6 | 2.10 |
| Ag2 | 0.62 | 0.704 0.321 0.484 | 0.52 | S3 | 2.12 |
| Ag4 | 0.62 | 0.685 0.304 0.969 | 0.51 | S1 | 2.27 |

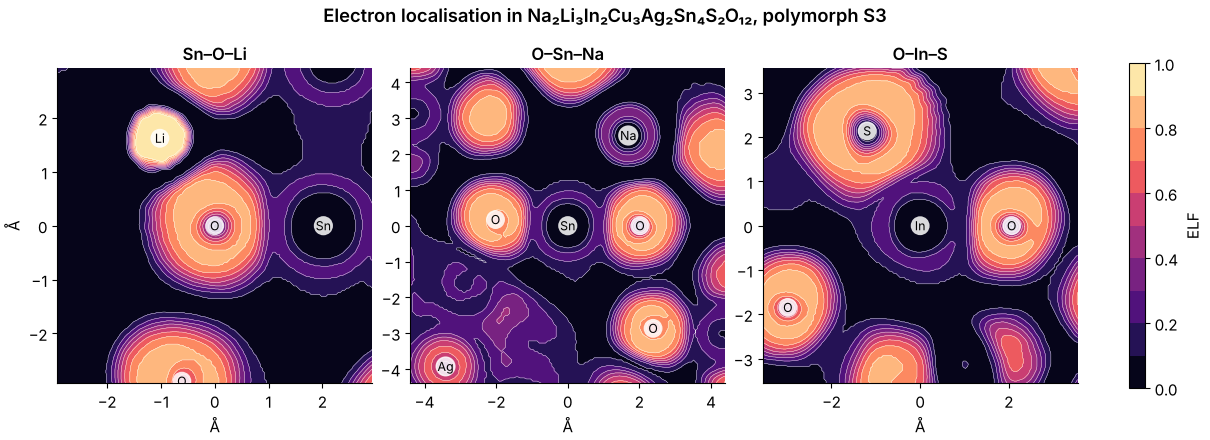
The electron localisation function of the valence electrons in planes through Sn–O–Li, O–Sn–Na and O–In–S. Atoms within 0.35 Å of a plane are labelled, and values inside their cores mean nothing. Any specks or ragged edges where the density is low are numerical noise.

VASP averages an electron's electrostatic energy in the smooth density over a small sphere round each nucleus. Between atoms of one element, a lower energy tends to bind the core electrons more tightly. It isn't a core level, which also feels exchange and correlation, and the true shape of the atom's own shells inside its sphere. So calculated core levels can split by more or less. These are VASP's values in eV, with the atoms in order of atomic number.

```
 average (electrostatic) potential at core
       1 -39.9656       2 -39.7508       3 -39.7845       4 -39.9408       5 -39.6871
       6 -39.7928       7-119.6548       8-120.0788       9-119.8896      10-119.8598
      11-119.3343      12-119.2587      13-119.2618      14-119.1914      15-119.1876
      16-120.5786      17-120.0513      18-119.7765      19-119.9260      20-120.0917
      21-119.7560      22-119.9098      23-119.4316      24-119.1863      25-119.2343
      26-119.2331      27-119.1455      28-120.2736      29-120.0294      30-119.7322
      31 -49.2734      32 -49.1231      33 -49.1365      34 -49.0428      35-140.1108
      36-139.6462      37-140.0815      38-139.3365      39 -59.7622      40 -59.6913
      41 -59.5947      42 -59.6179      43 -59.5382      44 -59.4746      45 -94.9005
      46 -95.0299      47 -94.8525      48 -95.0318      49 -79.3638      50 -79.8248
      51 -79.3418      52 -79.7793      53 -81.6407      54 -81.6458      55 -81.5564
      56 -81.6948      57 -81.6717      58 -81.5832      59 -81.5887      60 -81.6788
```

| Site | Energy at the core (eV) | Below the element's mean (eV) | Madelung potential of the Bader charges (V) | Of the nominal charges (V) |
| --- | --- | --- | --- | --- |
| Na1 | -49.273 | +0.13 | -8.59 | -12.72 |
| Na2 | -49.123 | -0.02 | -9.72 | -14.94 |
| Na3 | -49.136 | -0.01 | -9.28 | -14.62 |
| Na4 | -49.043 | -0.10 | -10.00 | -15.07 |
| Li1 | -39.966 | +0.15 | -11.41 | -12.43 |
| Li2 | -39.751 | -0.07 | -12.50 | -15.71 |
| Li3 | -39.785 | -0.04 | -12.73 | -18.19 |
| Li4 | -39.941 | +0.12 | -11.77 | -12.77 |
| Li5 | -39.687 | -0.13 | -12.46 | -15.53 |
| Li6 | -39.793 | -0.03 | -12.63 | -18.28 |
| In1 | -79.364 | -0.21 | -6.28 | -2.54 |
| In2 | -79.825 | +0.25 | -16.59 | -18.70 |
| In3 | -79.342 | -0.24 | -6.57 | -3.28 |
| In4 | -79.779 | +0.20 | -16.74 | -19.11 |
| Cu1 | -59.762 | +0.15 | -3.00 | -2.98 |
| Cu2 | -59.691 | +0.08 | -4.22 | -6.22 |
| Cu3 | -59.595 | -0.02 | -2.64 | -2.52 |
| Cu4 | -59.618 | 0.00 | -3.57 | -3.05 |
| Cu5 | -59.538 | -0.07 | -4.22 | -6.25 |
| Cu6 | -59.475 | -0.14 | -4.27 | -3.77 |
| Ag1 | -94.900 | -0.05 | -1.88 | -2.21 |
| Ag2 | -95.030 | +0.08 | +1.29 | -4.12 |
| Ag3 | -94.853 | -0.10 | -1.77 | -2.76 |
| Ag4 | -95.032 | +0.08 | +1.01 | -4.25 |
| Sn1 | -81.641 | +0.01 | -25.45 | -39.69 |
| Sn2 | -81.646 | +0.01 | -25.78 | -42.15 |
| Sn3 | -81.556 | -0.08 | -25.58 | -41.31 |
| Sn4 | -81.695 | +0.06 | -25.61 | -39.42 |
| Sn5 | -81.672 | +0.04 | -25.42 | -39.77 |
| Sn6 | -81.583 | -0.05 | -26.05 | -42.32 |
| Sn7 | -81.589 | -0.04 | -25.60 | -41.14 |
| Sn8 | -81.679 | +0.05 | -25.79 | -39.85 |
| S1 | -140.111 | +0.32 | +7.77 | +11.43 |
| S2 | -139.646 | -0.15 | +7.75 | +16.96 |
| S3 | -140.082 | +0.29 | +7.68 | +11.07 |
| S4 | -139.337 | -0.46 | +7.41 | +16.07 |
| O1 | -119.655 | -0.01 | +15.76 | +27.04 |
| O2 | -120.079 | +0.41 | +16.64 | +26.67 |
| O3 | -119.890 | +0.22 | +15.70 | +25.16 |
| O4 | -119.860 | +0.19 | +16.17 | +18.96 |
| O5 | -119.334 | -0.34 | +16.30 | +25.31 |
| O6 | -119.259 | -0.41 | +16.31 | +22.22 |
| O7 | -119.262 | -0.41 | +16.26 | +22.33 |
| O8 | -119.191 | -0.48 | +16.34 | +22.06 |
| O9 | -119.188 | -0.48 | +16.08 | +24.08 |
| O10 | -120.579 | +0.91 | +15.90 | +23.93 |
| O11 | -120.051 | +0.38 | +16.26 | +19.79 |
| O12 | -119.776 | +0.11 | +15.51 | +26.23 |
| O13 | -119.926 | +0.26 | +16.41 | +27.64 |
| O14 | -120.092 | +0.42 | +16.52 | +26.38 |
| O15 | -119.756 | +0.09 | +15.58 | +24.78 |
| O16 | -119.910 | +0.24 | +16.36 | +19.03 |
| O17 | -119.432 | -0.24 | +15.69 | +24.59 |
| O18 | -119.186 | -0.48 | +16.14 | +22.05 |
| O19 | -119.234 | -0.44 | +16.18 | +22.13 |
| O20 | -119.233 | -0.44 | +16.13 | +22.08 |
| O21 | -119.145 | -0.52 | +16.22 | +23.93 |
| O22 | -120.274 | +0.60 | +15.80 | +23.01 |
| O23 | -120.029 | +0.36 | +16.13 | +19.79 |
| O24 | -119.732 | +0.06 | +15.38 | +26.09 |

The Madelung potentials are Ewald sums over point charges at the other nuclei. A higher one binds electrons more tightly, but it leaves out the atom's own charge and the shapes of its neighbours, so it need not follow small shifts. Their energy, E = ½ Σ qV, is -10.27 eV per atom with the Bader charges and -23.14 with the nominal ones.

## Thermal expansion and heat capacity of polymorph S3

The phonons here are calculated in the learned interatomic potential that was used for the structure search.

A harmonic crystal doesn't expand. A real one does because its frequencies change with strain, so that straining it can lower the phonons' free energy at the cost of some elastic energy. Two routes are taken. The first expands to first order about the static structure, which gives every direction. The second finds the least of the free energy over several volumes, which also gives the bulk modulus against temperature, but it keeps the static shape of the cell at each volume. Neither includes the change of frequency that the phonons' own amplitudes bring.

### Polymorph S3

The structure (P1, 60 atoms) was taken from DFT and relaxed again in the learned potential, since phonons need a structure at rest in the forces that are used. Its volume went from 14.123 to 14.072 Å³ per atom, a change of −0.4%, and the furthest that an atom moved within the cell was 0.103 Å. The conventional cell is then a = 9.029, b = 9.326 and c = 10.705 Å, with α = 90.1°, β = 91.2° and γ = 110.5°.

The force constants come from moving each of the 60 atoms of the primitive cell by ±0.02 Å along three axes, in a supercell of 2880 atoms whose shortest repeat is 36.5 Å. On a mesh of 8×6×6 wave vectors, which avoids Γ, the frequencies reach 20.54 THz and average 9.11 THz. The lowest is 0.25 THz, so none is imaginary.

The mesh's modes are spread as follows, per atom of the crystal. Each mode is divided among the elements by their shares of its kinetic energy.

| Frequency (THz) | All | Li | O | Na | S | Cu | Ag | In | Sn |
| --- | --- | --- | --- | --- | --- | --- | --- | --- | --- |
| 0.00 to 0.68 | 0.0030 | 0.0000 | 0.0004 | 0.0001 | 0.0001 | 0.0004 | 0.0005 | 0.0005 | 0.0009 |
| 0.68 to 1.37 | 0.0556 | 0.0003 | 0.0028 | 0.0013 | 0.0024 | 0.0124 | 0.0218 | 0.0076 | 0.0069 |
| 1.37 to 2.05 | 0.1142 | 0.0005 | 0.0060 | 0.0029 | 0.0035 | 0.0282 | 0.0449 | 0.0124 | 0.0158 |
| 2.05 to 2.74 | 0.1838 | 0.0009 | 0.0098 | 0.0161 | 0.0075 | 0.0484 | 0.0413 | 0.0307 | 0.0290 |
| 2.74 to 3.42 | 0.2248 | 0.0014 | 0.0133 | 0.0392 | 0.0096 | 0.0482 | 0.0319 | 0.0376 | 0.0435 |
| 3.42 to 4.11 | 0.1917 | 0.0013 | 0.0130 | 0.0264 | 0.0085 | 0.0471 | 0.0195 | 0.0347 | 0.0412 |
| 4.11 to 4.79 | 0.1713 | 0.0021 | 0.0126 | 0.0336 | 0.0107 | 0.0334 | 0.0094 | 0.0269 | 0.0426 |
| 4.79 to 5.48 | 0.1067 | 0.0021 | 0.0097 | 0.0101 | 0.0115 | 0.0263 | 0.0064 | 0.0139 | 0.0266 |
| 5.48 to 6.16 | 0.1404 | 0.0109 | 0.0145 | 0.0344 | 0.0280 | 0.0107 | 0.0103 | 0.0073 | 0.0242 |
| 6.16 to 6.85 | 0.1304 | 0.0165 | 0.0294 | 0.0244 | 0.0129 | 0.0101 | 0.0053 | 0.0036 | 0.0282 |
| 6.85 to 7.53 | 0.1400 | 0.0127 | 0.0316 | 0.0069 | 0.0339 | 0.0127 | 0.0050 | 0.0034 | 0.0339 |
| 7.53 to 8.22 | 0.1071 | 0.0117 | 0.0441 | 0.0020 | 0.0167 | 0.0044 | 0.0021 | 0.0037 | 0.0224 |
| 8.22 to 8.90 | 0.0837 | 0.0195 | 0.0384 | 0.0010 | 0.0055 | 0.0021 | 0.0003 | 0.0019 | 0.0150 |
| 8.90 to 9.58 | 0.0640 | 0.0076 | 0.0252 | 0.0002 | 0.0189 | 0.0043 | 0.0003 | 0.0017 | 0.0057 |
| 9.58 to 10.27 | 0.1319 | 0.0148 | 0.0675 | 0.0004 | 0.0268 | 0.0041 | 0.0003 | 0.0089 | 0.0092 |
| 10.27 to 10.95 | 0.0674 | 0.0177 | 0.0384 | 0.0002 | 0.0017 | 0.0019 | 0.0002 | 0.0010 | 0.0062 |
| 10.95 to 11.64 | 0.0323 | 0.0127 | 0.0165 | 0.0001 | 0.0003 | 0.0008 | 0.0000 | 0.0001 | 0.0017 |
| 11.64 to 12.32 | 0.0517 | 0.0124 | 0.0349 | 0.0001 | 0.0003 | 0.0011 | 0.0000 | 0.0003 | 0.0027 |
| 12.32 to 13.01 | 0.0566 | 0.0126 | 0.0411 | 0.0001 | 0.0001 | 0.0003 | 0.0001 | 0.0002 | 0.0022 |
| 13.01 to 13.69 | 0.1122 | 0.0295 | 0.0777 | 0.0001 | 0.0002 | 0.0006 | 0.0000 | 0.0003 | 0.0038 |
| 13.69 to 14.38 | 0.1315 | 0.0430 | 0.0813 | 0.0001 | 0.0002 | 0.0006 | 0.0000 | 0.0003 | 0.0060 |
| 14.38 to 15.06 | 0.1007 | 0.0224 | 0.0720 | 0.0001 | 0.0001 | 0.0005 | 0.0000 | 0.0003 | 0.0053 |
| 15.06 to 15.75 | 0.0847 | 0.0102 | 0.0699 | 0.0000 | 0.0001 | 0.0003 | 0.0000 | 0.0003 | 0.0039 |
| 15.75 to 16.43 | 0.1044 | 0.0123 | 0.0863 | 0.0000 | 0.0001 | 0.0004 | 0.0000 | 0.0004 | 0.0048 |
| 16.43 to 17.12 | 0.0900 | 0.0083 | 0.0760 | 0.0001 | 0.0001 | 0.0001 | 0.0000 | 0.0004 | 0.0051 |
| 17.12 to 17.80 | 0.0539 | 0.0031 | 0.0475 | 0.0000 | 0.0001 | 0.0001 | 0.0000 | 0.0002 | 0.0030 |
| 17.80 to 18.49 | 0.0775 | 0.0030 | 0.0688 | 0.0000 | 0.0001 | 0.0001 | 0.0000 | 0.0002 | 0.0054 |
| 18.49 to 19.17 | 0.0485 | 0.0016 | 0.0450 | 0.0000 | 0.0000 | 0.0001 | 0.0000 | 0.0001 | 0.0017 |
| 19.17 to 19.85 | 0.0733 | 0.0050 | 0.0660 | 0.0000 | 0.0000 | 0.0002 | 0.0000 | 0.0003 | 0.0018 |
| 19.85 to 20.54 | 0.0667 | 0.0041 | 0.0603 | 0.0000 | 0.0000 | 0.0001 | 0.0000 | 0.0009 | 0.0011 |

#### Heat capacity and entropy

With x = hν/kT, a mode adds k·x²eˣ/(eˣ − 1)² to the heat capacity, k[x/(eˣ − 1) − ln(1 − e⁻ˣ)] to the entropy, and hν/2 + kT ln(1 − e⁻ˣ) to the free energy. These are averaged over the mesh, and given per atom. The mean square frequency is 114.70 THz², which corresponds to a Debye temperature of (h/k)·√(5⟨ν²⟩/3) = 664 K.

| T (K) | Free energy (meV) | Energy (meV) | Entropy (k) | Cv (k) | Cv (J/(g K)) |
| --- | --- | --- | --- | --- | --- |
| 0 | 56.54 | 56.54 | 0.0000 | 0.0000 | 0.0000 |
| 30 | 56.47 | 56.72 | 0.0981 | 0.2378 | 0.0414 |
| 40 | 56.35 | 57.00 | 0.1881 | 0.3968 | 0.0690 |
| 50 | 56.14 | 57.41 | 0.2937 | 0.5537 | 0.0963 |
| 75 | 55.20 | 58.99 | 0.5867 | 0.9049 | 0.1574 |
| 100 | 53.61 | 61.26 | 0.8885 | 1.1997 | 0.2087 |
| 125 | 51.37 | 64.13 | 1.1841 | 1.4530 | 0.2528 |
| 150 | 48.51 | 67.50 | 1.4689 | 1.6720 | 0.2909 |
| 200 | 41.02 | 75.49 | 2.0002 | 2.0189 | 0.3512 |
| 250 | 31.35 | 84.75 | 2.4787 | 2.2645 | 0.3940 |
| 300 | 19.73 | 94.90 | 2.9077 | 2.4368 | 0.4239 |
| 350 | 6.36 | 105.68 | 3.2930 | 2.5590 | 0.4452 |
| 400 | −8.59 | 116.90 | 3.6408 | 2.6472 | 0.4605 |
| 450 | −24.97 | 128.46 | 3.9565 | 2.7125 | 0.4719 |
| 500 | −42.65 | 140.26 | 4.2450 | 2.7617 | 0.4805 |
| 600 | −81.48 | 164.37 | 4.7550 | 2.8294 | 0.4922 |
| 700 | −124.40 | 188.95 | 5.1946 | 2.8723 | 0.4997 |
| 800 | −170.86 | 213.83 | 5.5801 | 2.9010 | 0.5047 |
| 900 | −220.45 | 238.92 | 5.9231 | 2.9211 | 0.5082 |
| 1000 | −272.84 | 264.16 | 6.2316 | 2.9357 | 0.5107 |

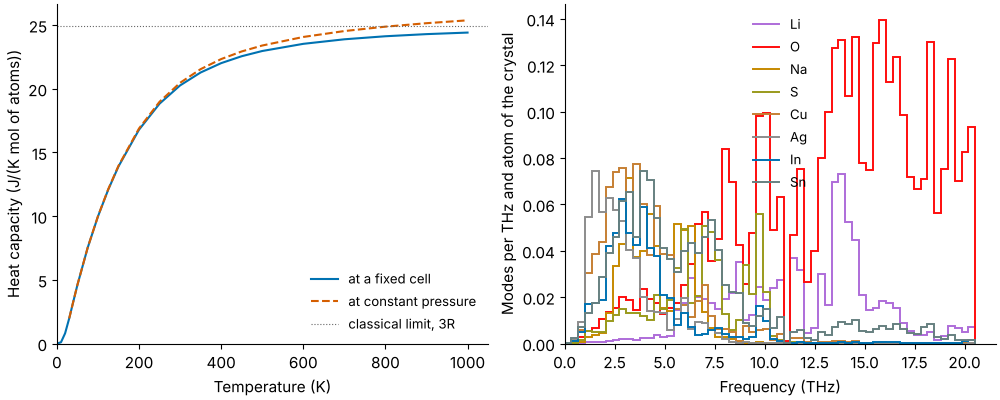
The lattice's heat capacity in S3 (left), and the density of the phonons from which it comes, divided among the elements by their shares of each mode's kinetic energy (right).

#### Stiffness

The cell was strained by ±0.6% in each of the six Voigt directions, with shears as engineering strains, and its atoms were relaxed each time. x, y and z are the Cartesian axes in which the conventional cell's unit vectors are a = (1.000, 0.000, 0.000), b = (−0.350, 0.937, 0.000), c = (−0.021, −0.010, 1.000). Stresses are in GPa, and positive in tension.

| Strain | xx | yy | zz | yz | xz | xy | Energy (meV/atom) | Largest shift (Å) |
| --- | --- | --- | --- | --- | --- | --- | --- | --- |
| +xx | 0.561 | 0.257 | 0.214 | −0.026 | −0.011 | 0.061 | 0.149 | 0.030 |
| −xx | −0.580 | −0.265 | −0.227 | 0.029 | 0.009 | −0.062 | 0.152 | 0.036 |
| +yy | 0.256 | 0.870 | 0.362 | −0.005 | 0.006 | −0.117 | 0.230 | 0.016 |
| −yy | −0.267 | −0.892 | −0.373 | 0.004 | −0.007 | 0.119 | 0.234 | 0.016 |
| +zz | 0.215 | 0.359 | 0.997 | −0.037 | −0.040 | −0.066 | 0.264 | 0.012 |
| −zz | −0.225 | −0.375 | −1.023 | 0.037 | 0.040 | 0.070 | 0.268 | 0.012 |
| +yz | −0.029 | −0.004 | −0.039 | 0.254 | −0.045 | −0.011 | 0.067 | 0.015 |
| −yz | 0.028 | 0.005 | 0.035 | −0.254 | 0.045 | 0.011 | 0.067 | 0.015 |
| +xz | −0.012 | 0.006 | −0.041 | −0.046 | 0.154 | −0.014 | 0.040 | 0.012 |
| −xz | 0.009 | −0.008 | 0.039 | 0.045 | −0.152 | 0.013 | 0.040 | 0.013 |
| +xy | 0.061 | −0.119 | −0.069 | −0.012 | −0.014 | 0.224 | 0.059 | 0.010 |
| −xy | −0.060 | 0.117 | 0.067 | 0.010 | 0.013 | −0.225 | 0.059 | 0.010 |

Each column of the stiffness is the difference between two such stresses over 0.012. So C₁₁ = (0.561 − (−0.580))/0.012 = 95.1 GPa. Making the matrix symmetric and giving it the relaxed structure's symmetry changes no entry by more than 0.1 GPa.

| C (GPa) | xx | yy | zz | yz | xz | xy |
| --- | --- | --- | --- | --- | --- | --- |
| xx | 95.1 | 43.5 | 36.7 | −4.7 | −1.7 | 10.2 |
| yy | 43.5 | 146.8 | 61.2 | −0.7 | 1.1 | −19.7 |
| zz | 36.7 | 61.2 | 168.3 | −6.2 | −6.6 | −11.4 |
| yz | −4.7 | −0.7 | −6.2 | 42.3 | −7.6 | −1.8 |
| xz | −1.7 | 1.1 | −6.6 | −7.6 | 25.5 | −2.3 |
| xy | 10.2 | −19.7 | −11.4 | −1.8 | −2.3 | 37.5 |

Its least eigenvalue is 21.3 GPa, so it resists every strain. Its inverse is the compliance S, and one over the sum of S's upper left nine entries is the static bulk modulus under even pressure, 69.9 GPa.

#### Grüneisen parameters

The force constants were calculated again in each of the twelve strained cells. A mode with eigenvector e and angular frequency ω then has γᵢ = −⟨e|∂D/∂εᵢ|e⟩/(2ω²) = −∂ln ω/∂εᵢ, where D is the dynamical matrix, and its volume parameter is the mean of γ along x, y and z. The optical modes at Γ are these. Modes within 0.005 THz share their mean. No separate long-range electric term is added to the phonons, so the splitting of longitudinal from transverse optical modes is missing at Γ and rough near it.

| Mode | THz | Mostly | γ xx | γ yy | γ zz | γ volume |
| --- | --- | --- | --- | --- | --- | --- |
| 4 | 1.24 | Ag 54% | 1.70 | 0.60 | 0.62 | 0.97 |
| 5 | 1.44 | Ag 59% | −0.26 | −0.21 | 0.82 | 0.12 |
| 6 | 1.47 | Ag 57% | −0.76 | 0.46 | 0.10 | −0.06 |
| 7 | 1.53 | Cu 40% | 1.75 | 1.13 | 2.35 | 1.75 |
| 8 | 1.63 | Ag 45% | 0.22 | 1.66 | 0.91 | 0.93 |
| 9 | 1.77 | Ag 43% | 1.19 | 1.14 | 0.82 | 1.05 |
| 10 | 1.85 | Ag 33% | 0.94 | 0.19 | 1.33 | 0.82 |
| 11 | 1.94 | Ag 30% | 1.20 | 0.83 | 1.09 | 1.04 |
| 12 | 2.04 | Ag 32% | 0.87 | 0.21 | 1.10 | 0.73 |
| 13 | 2.19 | Cu 38% | 0.77 | −0.39 | 1.28 | 0.56 |
| 14 | 2.27 | Ag 35% | 0.97 | 0.45 | 0.92 | 0.78 |
| 15 | 2.35 | Cu 53% | 1.21 | 0.17 | 3.48 | 1.62 |
| 16 | 2.39 | Ag 39% | 0.39 | 0.23 | 2.14 | 0.92 |
| 17 | 2.45 | Ag 35% | 0.73 | 0.11 | 3.74 | 1.53 |
| 18 | 2.55 | In 24% | 1.56 | 0.38 | 2.08 | 1.34 |
| 19 | 2.59 | Cu 28% | 1.60 | 1.37 | 2.42 | 1.79 |
| 20 | 2.65 | Na 32% | 0.83 | 0.78 | 2.81 | 1.47 |
| 21 | 2.75 | Cu 56% | 0.26 | 0.54 | 3.35 | 1.39 |
| 22 | 2.84 | Cu 24% | 0.53 | 0.03 | 1.13 | 0.56 |
| 23 | 2.87 | In 27% | 1.37 | 1.07 | 1.00 | 1.15 |
| 24 | 2.93 | Na 25% | 1.23 | 1.15 | 1.64 | 1.34 |
| 25 | 2.97 | Sn 32% | 1.32 | 0.65 | 1.55 | 1.17 |
| 26 | 2.99 | In 36% | 0.88 | 0.86 | 1.44 | 1.06 |
| 27 | 3.01 | Sn 32% | 0.75 | 0.18 | 1.33 | 0.76 |
| 28 | 3.08 | Sn 29% | 1.59 | 1.36 | 1.64 | 1.53 |
| 29 | 3.10 | In 32% | 0.80 | 0.64 | 0.87 | 0.77 |
| 30 | 3.12 | Na 30% | 1.07 | 1.04 | 1.56 | 1.22 |
| 31 | 3.16 | Sn 26% | 0.74 | 0.70 | 1.38 | 0.94 |
| 32 | 3.19 | Cu 34% | 1.05 | 0.62 | 1.67 | 1.12 |
| 33 | 3.26 | Na 35% | 2.23 | 1.34 | 2.33 | 1.97 |
| 34 | 3.27 | Sn 37% | 0.93 | 0.67 | 0.83 | 0.81 |
| 35 | 3.38 | Cu 28% | 0.92 | 0.54 | 1.40 | 0.95 |
| 36 | 3.46 | In 23% | 1.32 | 0.93 | 0.83 | 1.03 |
| 37 | 3.55 | Cu 46% | 0.81 | 1.17 | 1.53 | 1.17 |
| 38 | 3.57 | Cu 29% | 1.70 | 1.05 | 1.84 | 1.53 |
| 39 | 3.61 | Cu 40% | 0.89 | 0.78 | 1.82 | 1.16 |
| 40 | 3.67 | In 24% | 1.51 | 0.91 | 1.81 | 1.41 |
| 41 | 3.72 | Cu 34% | 1.18 | 1.03 | 1.29 | 1.17 |
| 42 | 3.85 | Cu 29% | 0.93 | 1.29 | 1.28 | 1.17 |
| 43 | 3.92 | Cu 35% | 1.34 | 0.84 | 1.68 | 1.29 |
| 44 | 3.97 | In 26% | 1.02 | 0.91 | 1.15 | 1.02 |
| 45 | 4.01 | In 34% | 1.36 | 1.48 | 1.22 | 1.35 |
| 46 | 4.04 | In 31% | 0.91 | 0.79 | 0.88 | 0.86 |
| 47 | 4.20 | Sn 41% | 0.96 | 0.99 | 1.15 | 1.03 |
| 48 | 4.23 | Na 38% | 1.32 | 2.39 | 0.97 | 1.56 |
| 49 | 4.28 | Sn 31% | 0.83 | 1.12 | 0.73 | 0.89 |
| 50 | 4.37 | Na 34% | 1.27 | 1.71 | 0.88 | 1.29 |
| 51 | 4.40 | Na 40% | 1.93 | 1.69 | 0.95 | 1.53 |
| 52 | 4.45 | Sn 24% | 1.08 | 1.28 | 0.92 | 1.09 |
| 53 | 4.55 | Cu 37% | 1.79 | 1.33 | 1.19 | 1.43 |
| 54 | 4.60 | Sn 29% | 1.51 | 1.05 | 1.02 | 1.20 |
| 55 | 4.65 | In 31% | 1.09 | 0.88 | 1.44 | 1.14 |
| 56 | 4.74 | Sn 48% | 0.74 | 0.98 | 0.46 | 0.72 |
| 57 | 4.75 | Sn 32% | 1.24 | 0.96 | 0.79 | 1.00 |
| 58 | 4.80 | Sn 28% | 1.50 | 1.42 | 1.23 | 1.38 |
| 59 | 4.93 | Cu 45% | 1.05 | 0.70 | 2.47 | 1.41 |
| 60 | 5.14 | Sn 51% | 0.80 | 0.90 | 0.53 | 0.74 |
| 61 | 5.26 | Sn 51% | 0.94 | 0.98 | 0.74 | 0.89 |
| 62 | 5.37 | Cu 27% | 1.47 | 1.22 | 0.61 | 1.10 |
| 63 | 5.46 | Cu 42% | 2.01 | 1.06 | 1.09 | 1.39 |
| 64 | 5.54 | Na 48% | 2.02 | 2.55 | 0.94 | 1.84 |
| 65 | 5.65 | Sn 61% | 0.38 | 0.86 | 0.79 | 0.68 |
| 66 | 5.73 | Sn 23% | 0.70 | 1.39 | 0.49 | 0.86 |
| 67 | 5.82 | Na 33% | 1.22 | 1.38 | 0.57 | 1.06 |
| 68 | 5.87 | S 31% | 1.34 | 1.25 | 0.77 | 1.12 |
| 69 | 5.88 | S 41% | 1.26 | 1.39 | 0.63 | 1.09 |
| 70 | 5.98 | Na 33% | 0.64 | 1.39 | 0.50 | 0.85 |
| 71 | 6.01 | S 23% | 0.98 | 1.11 | 0.68 | 0.92 |
| 72 | 6.15 | Na 28% | 1.22 | 1.13 | 0.82 | 1.06 |
| 73 | 6.22 | Li 26% | 1.15 | 1.13 | 0.46 | 0.91 |
| 74 | 6.29 | Na 27% | 1.44 | 1.31 | 1.11 | 1.28 |
| 75 | 6.34 | Na 32% | 1.05 | 1.25 | 0.73 | 1.01 |
| 76 | 6.44 | Sn 23% | 0.67 | 1.17 | 0.60 | 0.81 |
| 77 | 6.56 | O 26% | 1.16 | 1.16 | 0.57 | 0.96 |
| 78 | 6.63 | Na 34% | 1.07 | 2.04 | 0.60 | 1.24 |
| 79 | 6.74 | O 42% | 1.08 | 0.95 | 0.78 | 0.94 |
| 80 | 6.77 | Sn 32% | 1.07 | 0.34 | 0.36 | 0.59 |
| 81 | 6.83 | O 30% | 0.94 | 1.35 | 0.54 | 0.94 |
| 82 | 6.95 | O 31% | 1.16 | 1.34 | 0.67 | 1.05 |
| 83 | 7.09 | O 32% | 1.04 | 0.93 | 0.64 | 0.87 |
| 84 | 7.16 | S 51% | 1.45 | 1.78 | 0.56 | 1.26 |
| 85 | 7.19 | Sn 28% | 0.70 | 0.95 | 0.87 | 0.84 |
| 86 | 7.39 | S 54% | 0.86 | 1.57 | 0.66 | 1.03 |
| 87 | 7.49 | Sn 31% | 0.86 | 1.05 | 0.46 | 0.79 |
| 88 | 7.58 | Sn 50% | 0.53 | 0.85 | 0.65 | 0.68 |
| 89 | 7.59 | S 34% | 0.78 | 1.58 | 0.88 | 1.08 |
| 90 | 7.76 | Sn 64% | 0.40 | 0.91 | 0.65 | 0.65 |
| 91 | 7.85 | O 55% | 0.50 | 1.02 | 0.54 | 0.69 |
| 92 | 7.93 | O 47% | 0.72 | 1.24 | 0.71 | 0.89 |
| 93 | 7.98 | O 53% | 0.52 | 1.39 | 0.62 | 0.84 |
| 94 | 8.12 | O 52% | 0.46 | 0.69 | 0.50 | 0.55 |
| 95 | 8.21 | O 60% | 0.41 | 0.88 | 0.48 | 0.59 |
| 96 | 8.34 | O 47% | 0.35 | 0.64 | 0.61 | 0.53 |
| 97 | 8.52 | O 55% | 0.53 | 1.03 | 0.76 | 0.77 |
| 98 | 8.62 | Li 47% | 0.63 | 0.50 | 0.67 | 0.60 |
| 99 | 8.82 | Li 34% | 0.75 | 0.98 | 0.85 | 0.86 |
| 100 | 8.98 | O 49% | 0.40 | 0.55 | 0.55 | 0.50 |
| 101 | 9.17 | S 63% | 0.66 | 0.56 | 0.97 | 0.73 |
| 102 | 9.32 | O 69% | 0.78 | 0.73 | 0.60 | 0.71 |
| 103 | 9.54 | S 44% | 0.99 | 0.40 | 0.72 | 0.70 |
| 104 | 9.62 | O 55% | 0.89 | 1.08 | 0.96 | 0.98 |
| 105 | 9.72 | O 67% | 0.86 | 0.75 | 0.63 | 0.75 |
| 106 | 9.82 | O 53% | 0.85 | 0.83 | 0.68 | 0.79 |
| 107 | 9.85 | O 54% | 0.84 | 1.17 | 0.91 | 0.97 |
| 108 | 9.90 | O 48% | 0.95 | 1.13 | 0.86 | 0.98 |
| 109 | 9.99 | O 35% | 0.85 | 0.88 | 0.77 | 0.84 |
| 110 | 10.15 | O 45% | 0.80 | 0.58 | 0.74 | 0.71 |
| 111 | 10.22 | O 56% | 1.04 | 1.04 | 0.72 | 0.93 |
| 112 | 10.29 | O 61% | 1.02 | 1.45 | 1.34 | 1.27 |
| 113 | 10.53 | O 68% | 0.69 | 0.73 | 0.66 | 0.70 |
| 114 | 10.72 | O 49% | 0.70 | 0.82 | 0.75 | 0.76 |
| 115 | 10.88 | O 64% | 0.54 | 0.69 | 0.54 | 0.59 |
| 116 | 11.47 | O 48% | 0.69 | 1.51 | 2.52 | 1.57 |
| 117 | 11.53 | O 52% | 1.04 | 1.42 | 2.09 | 1.52 |
| 118 | 11.79 | O 64% | 0.51 | 0.67 | 1.08 | 0.75 |
| 119 | 11.82 | O 61% | 0.80 | 1.02 | 1.77 | 1.19 |
| 120 | 11.99 | O 80% | 0.48 | 0.71 | 0.95 | 0.71 |
| 121 | 12.53 | O 82% | 0.82 | 1.17 | 1.51 | 1.17 |
| 122 | 12.77 | O 66% | 0.90 | 1.03 | 1.10 | 1.01 |
| 123 | 12.87 | O 73% | 0.76 | 1.21 | 1.14 | 1.04 |
| 124 | 12.90 | O 82% | 0.10 | 1.03 | 1.83 | 0.99 |
| 125 | 13.01 | O 83% | 0.47 | 1.05 | 1.37 | 0.96 |
| 126 | 13.22 | O 82% | 0.33 | 1.07 | 1.23 | 0.88 |
| 127 | 13.41 | O 63% | 0.84 | 1.41 | 1.73 | 1.33 |
| 128 | 13.44 | Li 55% | 1.05 | 1.73 | 2.60 | 1.79 |
| 129 | 13.50 | O 70% | 0.94 | 1.30 | 1.87 | 1.37 |
| 130 | 13.57 | O 78% | 0.31 | 1.06 | 1.46 | 0.95 |
| 131 | 13.66 | O 51% | 0.93 | 1.76 | 1.99 | 1.56 |
| 132 | 13.76 | O 67% | 0.58 | 1.29 | 1.57 | 1.15 |
| 133 | 13.81 | Li 48% | 0.46 | 1.62 | 1.92 | 1.34 |
| 134 | 13.89 | O 59% | 0.59 | 1.39 | 1.72 | 1.23 |
| 135 | 13.95 | O 64% | 0.94 | 1.69 | 1.73 | 1.45 |
| 136 | 14.06 | O 64% | 0.82 | 1.32 | 1.69 | 1.28 |
| 137 | 14.17 | O 63% | 0.50 | 1.13 | 1.33 | 0.99 |
| 138 | 14.27 | O 69% | 0.44 | 1.52 | 1.39 | 1.12 |
| 139 | 14.33 | O 69% | 0.72 | 1.39 | 1.61 | 1.24 |
| 140 | 14.46 | O 74% | 0.58 | 1.29 | 1.15 | 1.01 |
| 141 | 14.53 | O 76% | 0.61 | 1.15 | 1.24 | 1.00 |
| 142 | 14.63 | O 79% | 0.45 | 1.00 | 1.56 | 1.00 |
| 143 | 14.73 | O 55% | 0.65 | 1.67 | 1.51 | 1.27 |
| 144 | 14.92 | O 70% | 0.51 | 1.37 | 1.78 | 1.22 |
| 145 | 15.31 | O 75% | 0.57 | 1.34 | 1.69 | 1.20 |
| 146 | 15.36 | O 71% | 0.51 | 1.43 | 1.29 | 1.08 |
| 147 | 15.42 | O 86% | 0.67 | 1.31 | 1.28 | 1.08 |
| 148 | 15.62 | O 83% | 0.70 | 1.39 | 1.29 | 1.13 |
| 149 | 15.72 | O 93% | 0.41 | 1.12 | 1.22 | 0.92 |
| 150 | 15.73 | O 84% | 0.41 | 1.12 | 1.22 | 0.92 |
| 151 | 15.79 | O 82% | 0.80 | 1.57 | 1.34 | 1.24 |
| 152 | 15.87 | O 77% | 0.88 | 1.84 | 1.64 | 1.45 |
| 153 | 15.95 | O 86% | 0.52 | 1.09 | 1.32 | 0.98 |
| 154 | 16.16 | O 77% | 0.58 | 1.49 | 1.14 | 1.07 |
| 155 | 16.23 | O 81% | 0.59 | 1.42 | 1.39 | 1.13 |
| 156 | 16.33 | O 91% | 0.50 | 1.05 | 0.92 | 0.82 |
| 157 | 16.48 | O 77% | 0.66 | 1.50 | 1.72 | 1.29 |
| 158 | 16.57 | O 88% | 0.47 | 1.23 | 0.97 | 0.89 |
| 159 | 16.71 | O 86% | 0.48 | 1.30 | 1.19 | 0.99 |
| 160 | 16.79 | O 83% | 0.56 | 1.16 | 1.46 | 1.06 |
| 161 | 17.09 | O 90% | 0.50 | 0.92 | 1.00 | 0.81 |
| 162 | 17.25 | O 83% | 0.39 | 1.02 | 1.32 | 0.91 |
| 163 | 17.30 | O 88% | 0.39 | 0.87 | 1.14 | 0.80 |
| 164 | 17.39 | O 86% | 0.49 | 1.03 | 1.16 | 0.89 |
| 165 | 17.55 | O 91% | 0.51 | 0.93 | 0.95 | 0.80 |
| 166 | 18.04 | O 89% | 0.62 | 0.57 | 1.11 | 0.77 |
| 167 | 18.23 | O 91% | 0.33 | 1.23 | 0.76 | 0.78 |
| 168 | 18.36 | O 90% | 0.40 | 1.03 | 0.86 | 0.76 |
| 169 | 18.48 | O 92% | 0.50 | 1.04 | 0.85 | 0.80 |
| 170 | 18.66 | O 95% | 0.38 | 0.86 | 0.82 | 0.69 |
| 171 | 19.04 | O 94% | 0.50 | 0.70 | 1.02 | 0.74 |
| 172 | 19.12 | O 91% | 0.48 | 0.84 | 0.94 | 0.75 |
| 173 | 19.21 | O 90% | 0.49 | 0.85 | 0.93 | 0.76 |
| 174 | 19.35 | O 91% | 0.43 | 1.01 | 0.85 | 0.76 |
| 175 | 19.49 | O 93% | 0.29 | 0.73 | 0.81 | 0.61 |
| 176 | 19.70 | O 86% | 0.47 | 0.95 | 1.04 | 0.82 |
| 177 | 19.92 | O 93% | 0.33 | 0.76 | 0.99 | 0.69 |
| 178 | 20.16 | O 93% | 0.43 | 0.91 | 0.84 | 0.73 |
| 179 | 20.33 | O 91% | 0.26 | 0.95 | 0.82 | 0.68 |
| 180 | 20.49 | O 87% | 0.33 | 0.74 | 1.08 | 0.71 |

Over the whole mesh, with the branches numbered by frequency at each wave vector:

| Branch | Range (THz) | Mean γ | Its standard deviation | Heat capacity at 300 K (k) | Mostly |
| --- | --- | --- | --- | --- | --- |
| 1 | 0.25 to 1.18 | 0.33 | 0.43 | 0.998 | Ag 38% |
| 2 | 0.33 to 1.27 | 0.46 | 0.42 | 0.997 | Ag 34% |
| 3 | 0.62 to 1.39 | 0.83 | 0.41 | 0.997 | Ag 41% |
| 4 | 1.16 to 1.48 | 0.75 | 0.49 | 0.996 | Ag 41% |
| 5 | 1.36 to 1.56 | 0.93 | 0.48 | 0.995 | Ag 55% |
| 6 | 1.43 to 1.70 | 1.32 | 0.63 | 0.995 | Ag 47% |
| 7 | 1.50 to 1.79 | 1.18 | 0.39 | 0.994 | Ag 35% |
| 8 | 1.60 to 1.88 | 1.10 | 0.26 | 0.993 | Ag 37% |
| 9 | 1.68 to 1.96 | 0.99 | 0.33 | 0.993 | Ag 34% |
| 10 | 1.85 to 2.05 | 0.95 | 0.24 | 0.992 | Ag 31% |
| 11 | 1.94 to 2.15 | 0.96 | 0.24 | 0.991 | Ag 27% |
| 12 | 2.07 to 2.22 | 0.95 | 0.21 | 0.990 | Cu 28% |
| 13 | 2.14 to 2.31 | 1.03 | 0.22 | 0.989 | Cu 29% |
| 14 | 2.23 to 2.34 | 1.01 | 0.21 | 0.989 | Cu 27% |
| 15 | 2.28 to 2.39 | 1.06 | 0.29 | 0.988 | Cu 27% |
| 16 | 2.36 to 2.44 | 1.08 | 0.23 | 0.988 | Cu 25% |
| 17 | 2.41 to 2.53 | 1.21 | 0.25 | 0.987 | Cu 25% |
| 18 | 2.45 to 2.57 | 1.07 | 0.30 | 0.987 | Cu 23% |
| 19 | 2.52 to 2.63 | 1.17 | 0.32 | 0.986 | Cu 26% |
| 20 | 2.59 to 2.70 | 1.31 | 0.33 | 0.985 | Cu 27% |
| 21 | 2.64 to 2.75 | 1.31 | 0.36 | 0.985 | Cu 28% |
| 22 | 2.69 to 2.82 | 1.26 | 0.33 | 0.984 | Cu 28% |
| 23 | 2.74 to 2.87 | 1.13 | 0.31 | 0.983 | Cu 22% |
| 24 | 2.77 to 2.92 | 1.02 | 0.18 | 0.983 | Sn 22% |
| 25 | 2.83 to 2.96 | 1.01 | 0.24 | 0.982 | In 21% |
| 26 | 2.88 to 3.00 | 1.02 | 0.27 | 0.982 | Cu 21% |
| 27 | 2.95 to 3.05 | 1.29 | 0.29 | 0.981 | Cu 24% |
| 28 | 3.00 to 3.09 | 1.31 | 0.32 | 0.980 | Cu 26% |
| 29 | 3.05 to 3.15 | 1.44 | 0.33 | 0.980 | Na 22% |
| 30 | 3.10 to 3.18 | 1.51 | 0.38 | 0.979 | Na 26% |
| 31 | 3.15 to 3.23 | 1.37 | 0.36 | 0.979 | Na 23% |
| 32 | 3.18 to 3.29 | 1.42 | 0.35 | 0.978 | Na 24% |
| 33 | 3.24 to 3.34 | 1.39 | 0.33 | 0.977 | Na 23% |
| 34 | 3.29 to 3.43 | 1.33 | 0.37 | 0.976 | Sn 22% |
| 35 | 3.32 to 3.46 | 1.15 | 0.24 | 0.976 | Cu 24% |
| 36 | 3.41 to 3.51 | 1.19 | 0.22 | 0.975 | Cu 25% |
| 37 | 3.47 to 3.58 | 1.28 | 0.20 | 0.974 | Cu 30% |
| 38 | 3.53 to 3.65 | 1.19 | 0.22 | 0.973 | Cu 29% |
| 39 | 3.58 to 3.71 | 1.18 | 0.19 | 0.972 | Cu 31% |
| 40 | 3.64 to 3.78 | 1.19 | 0.18 | 0.971 | Cu 31% |
| 41 | 3.70 to 3.82 | 1.12 | 0.12 | 0.970 | Sn 23% |
| 42 | 3.78 to 3.88 | 1.13 | 0.15 | 0.969 | Sn 25% |
| 43 | 3.83 to 3.93 | 1.17 | 0.16 | 0.968 | Cu 25% |
| 44 | 3.88 to 3.99 | 1.11 | 0.14 | 0.967 | Sn 24% |
| 45 | 3.94 to 4.07 | 1.12 | 0.19 | 0.967 | Sn 26% |
| 46 | 4.01 to 4.10 | 1.05 | 0.22 | 0.966 | Sn 27% |
| 47 | 4.05 to 4.21 | 1.13 | 0.25 | 0.964 | Sn 31% |
| 48 | 4.09 to 4.24 | 1.18 | 0.24 | 0.964 | Sn 27% |
| 49 | 4.15 to 4.32 | 1.06 | 0.22 | 0.962 | Sn 30% |
| 50 | 4.21 to 4.41 | 1.14 | 0.22 | 0.961 | Sn 26% |
| 51 | 4.27 to 4.45 | 1.12 | 0.22 | 0.960 | Sn 26% |
| 52 | 4.35 to 4.54 | 1.10 | 0.21 | 0.959 | Sn 28% |
| 53 | 4.46 to 4.63 | 1.26 | 0.25 | 0.957 | Cu 25% |
| 54 | 4.52 to 4.69 | 1.25 | 0.19 | 0.956 | Cu 29% |
| 55 | 4.57 to 4.73 | 1.28 | 0.19 | 0.955 | Cu 25% |
| 56 | 4.64 to 4.76 | 1.15 | 0.15 | 0.954 | Cu 23% |
| 57 | 4.73 to 4.85 | 1.11 | 0.20 | 0.953 | Sn 23% |
| 58 | 4.78 to 4.92 | 1.07 | 0.19 | 0.951 | Sn 31% |
| 59 | 4.88 to 5.00 | 1.35 | 0.18 | 0.950 | Cu 36% |
| 60 | 4.93 to 5.24 | 1.04 | 0.23 | 0.947 | Sn 34% |
| 61 | 4.98 to 5.33 | 0.78 | 0.18 | 0.945 | Sn 48% |
| 62 | 5.26 to 5.38 | 1.33 | 0.14 | 0.942 | Cu 32% |
| 63 | 5.36 to 5.46 | 1.36 | 0.08 | 0.940 | Cu 35% |
| 64 | 5.44 to 5.58 | 1.58 | 0.37 | 0.937 | Na 45% |
| 65 | 5.52 to 5.75 | 1.02 | 0.29 | 0.934 | Sn 25% |
| 66 | 5.66 to 5.81 | 1.00 | 0.17 | 0.932 | S 22% |
| 67 | 5.73 to 5.88 | 1.04 | 0.12 | 0.931 | S 26% |
| 68 | 5.78 to 5.99 | 0.99 | 0.10 | 0.929 | S 25% |
| 69 | 5.85 to 6.05 | 0.94 | 0.11 | 0.928 | S 25% |
| 70 | 5.95 to 6.12 | 0.95 | 0.10 | 0.926 | Na 23% |
| 71 | 5.99 to 6.18 | 1.00 | 0.15 | 0.925 | Na 24% |
| 72 | 6.06 to 6.23 | 1.08 | 0.18 | 0.923 | Na 30% |
| 73 | 6.16 to 6.30 | 1.07 | 0.17 | 0.921 | Na 35% |
| 74 | 6.25 to 6.40 | 0.96 | 0.16 | 0.919 | Na 25% |
| 75 | 6.30 to 6.51 | 0.90 | 0.11 | 0.917 | Sn 22% |
| 76 | 6.41 to 6.60 | 0.85 | 0.14 | 0.915 | Sn 24% |
| 77 | 6.53 to 6.67 | 0.94 | 0.14 | 0.912 | O 28% |
| 78 | 6.61 to 6.75 | 0.93 | 0.18 | 0.910 | O 26% |
| 79 | 6.71 to 6.83 | 0.81 | 0.08 | 0.908 | O 32% |
| 80 | 6.76 to 6.97 | 0.76 | 0.10 | 0.905 | Sn 28% |
| 81 | 6.85 to 7.04 | 0.93 | 0.11 | 0.903 | O 27% |
| 82 | 6.95 to 7.11 | 0.96 | 0.12 | 0.901 | O 26% |
| 83 | 7.04 to 7.15 | 0.96 | 0.13 | 0.899 | O 26% |
| 84 | 7.09 to 7.22 | 1.00 | 0.16 | 0.897 | S 28% |
| 85 | 7.17 to 7.34 | 0.89 | 0.16 | 0.895 | S 26% |
| 86 | 7.25 to 7.43 | 0.86 | 0.12 | 0.892 | S 29% |
| 87 | 7.36 to 7.52 | 0.79 | 0.11 | 0.890 | Sn 34% |
| 88 | 7.44 to 7.58 | 0.83 | 0.09 | 0.888 | Sn 33% |
| 89 | 7.52 to 7.65 | 0.81 | 0.09 | 0.886 | Sn 37% |
| 90 | 7.64 to 7.86 | 0.93 | 0.11 | 0.882 | S 37% |
| 91 | 7.76 to 7.90 | 0.89 | 0.09 | 0.879 | O 47% |
| 92 | 7.89 to 8.00 | 0.93 | 0.05 | 0.876 | O 50% |
| 93 | 7.98 to 8.13 | 0.85 | 0.07 | 0.873 | O 55% |
| 94 | 8.08 to 8.24 | 0.73 | 0.10 | 0.870 | O 56% |
| 95 | 8.16 to 8.42 | 0.59 | 0.09 | 0.866 | O 53% |
| 96 | 8.28 to 8.50 | 0.63 | 0.08 | 0.862 | O 52% |
| 97 | 8.38 to 8.62 | 0.68 | 0.06 | 0.859 | O 57% |
| 98 | 8.57 to 8.79 | 0.67 | 0.07 | 0.854 | O 37% |
| 99 | 8.71 to 8.97 | 0.80 | 0.04 | 0.849 | Li 34% |
| 100 | 8.82 to 9.12 | 0.64 | 0.11 | 0.845 | O 43% |
| 101 | 9.11 to 9.20 | 0.76 | 0.06 | 0.839 | S 56% |
| 102 | 9.24 to 9.48 | 0.69 | 0.05 | 0.832 | O 54% |
| 103 | 9.42 to 9.56 | 0.71 | 0.05 | 0.829 | O 44% |
| 104 | 9.59 to 9.69 | 0.83 | 0.07 | 0.824 | O 44% |
| 105 | 9.64 to 9.80 | 0.80 | 0.09 | 0.821 | O 41% |
| 106 | 9.70 to 9.85 | 0.86 | 0.12 | 0.819 | O 43% |
| 107 | 9.81 to 9.90 | 0.97 | 0.16 | 0.816 | O 53% |
| 108 | 9.90 to 10.01 | 0.84 | 0.17 | 0.813 | O 48% |
| 109 | 9.96 to 10.12 | 0.76 | 0.09 | 0.810 | O 57% |
| 110 | 10.03 to 10.18 | 0.75 | 0.12 | 0.808 | O 59% |
| 111 | 10.16 to 10.28 | 0.88 | 0.07 | 0.804 | O 64% |
| 112 | 10.30 to 10.41 | 1.17 | 0.10 | 0.800 | O 58% |
| 113 | 10.50 to 10.66 | 0.79 | 0.08 | 0.792 | O 54% |
| 114 | 10.67 to 10.85 | 0.75 | 0.06 | 0.786 | O 57% |
| 115 | 10.78 to 10.99 | 0.68 | 0.06 | 0.782 | O 59% |
| 116 | 11.46 to 11.53 | 1.41 | 0.35 | 0.760 | O 52% |
| 117 | 11.51 to 11.66 | 1.45 | 0.31 | 0.757 | O 49% |
| 118 | 11.66 to 11.81 | 1.19 | 0.26 | 0.752 | O 54% |
| 119 | 11.77 to 11.90 | 0.94 | 0.15 | 0.748 | O 74% |
| 120 | 11.93 to 12.07 | 0.82 | 0.08 | 0.742 | O 77% |
| 121 | 12.53 to 12.66 | 1.12 | 0.03 | 0.721 | O 82% |
| 122 | 12.74 to 12.84 | 1.08 | 0.09 | 0.714 | O 63% |
| 123 | 12.85 to 12.89 | 1.10 | 0.03 | 0.711 | O 68% |
| 124 | 12.92 to 13.09 | 1.00 | 0.12 | 0.705 | O 85% |
| 125 | 13.02 to 13.13 | 0.98 | 0.09 | 0.703 | O 83% |
| 126 | 13.18 to 13.38 | 0.99 | 0.11 | 0.695 | O 79% |
| 127 | 13.35 to 13.47 | 1.12 | 0.13 | 0.691 | O 70% |
| 128 | 13.42 to 13.57 | 1.36 | 0.24 | 0.688 | O 61% |
| 129 | 13.49 to 13.63 | 1.58 | 0.27 | 0.685 | O 53% |
| 130 | 13.57 to 13.73 | 1.30 | 0.18 | 0.682 | O 62% |
| 131 | 13.63 to 13.81 | 1.38 | 0.16 | 0.679 | O 58% |
| 132 | 13.74 to 13.89 | 1.32 | 0.13 | 0.676 | O 59% |
| 133 | 13.81 to 13.97 | 1.35 | 0.16 | 0.674 | O 60% |
| 134 | 13.87 to 14.03 | 1.27 | 0.09 | 0.671 | O 64% |
| 135 | 13.95 to 14.11 | 1.25 | 0.11 | 0.668 | O 63% |
| 136 | 14.03 to 14.21 | 1.13 | 0.08 | 0.665 | O 62% |
| 137 | 14.12 to 14.28 | 1.20 | 0.10 | 0.661 | O 62% |
| 138 | 14.25 to 14.40 | 1.14 | 0.07 | 0.657 | O 66% |
| 139 | 14.33 to 14.50 | 1.11 | 0.08 | 0.653 | O 70% |
| 140 | 14.43 to 14.60 | 1.10 | 0.07 | 0.650 | O 71% |
| 141 | 14.51 to 14.66 | 1.10 | 0.10 | 0.647 | O 70% |
| 142 | 14.60 to 14.74 | 1.13 | 0.11 | 0.644 | O 69% |
| 143 | 14.68 to 14.92 | 1.09 | 0.08 | 0.639 | O 74% |
| 144 | 14.82 to 15.06 | 1.12 | 0.07 | 0.634 | O 73% |
| 145 | 15.03 to 15.32 | 1.06 | 0.05 | 0.626 | O 78% |
| 146 | 15.12 to 15.38 | 1.03 | 0.05 | 0.623 | O 79% |
| 147 | 15.40 to 15.57 | 1.06 | 0.07 | 0.615 | O 86% |
| 148 | 15.51 to 15.67 | 1.08 | 0.07 | 0.610 | O 85% |
| 149 | 15.61 to 15.75 | 1.09 | 0.07 | 0.607 | O 85% |
| 150 | 15.73 to 15.81 | 1.11 | 0.08 | 0.604 | O 84% |
| 151 | 15.78 to 15.93 | 1.12 | 0.11 | 0.600 | O 83% |
| 152 | 15.87 to 16.03 | 1.10 | 0.13 | 0.597 | O 83% |
| 153 | 15.96 to 16.18 | 1.09 | 0.09 | 0.592 | O 82% |
| 154 | 16.09 to 16.30 | 1.03 | 0.10 | 0.589 | O 83% |
| 155 | 16.25 to 16.39 | 1.10 | 0.10 | 0.583 | O 82% |
| 156 | 16.33 to 16.49 | 1.15 | 0.10 | 0.579 | O 79% |
| 157 | 16.48 to 16.62 | 1.04 | 0.09 | 0.575 | O 83% |
| 158 | 16.56 to 16.72 | 0.98 | 0.08 | 0.572 | O 84% |
| 159 | 16.71 to 16.87 | 0.93 | 0.10 | 0.567 | O 86% |
| 160 | 16.78 to 16.99 | 0.97 | 0.11 | 0.562 | O 85% |
| 161 | 17.00 to 17.18 | 0.94 | 0.05 | 0.555 | O 86% |
| 162 | 17.10 to 17.48 | 0.87 | 0.05 | 0.548 | O 87% |
| 163 | 17.30 to 17.61 | 0.85 | 0.05 | 0.542 | O 88% |
| 164 | 17.43 to 17.76 | 0.79 | 0.03 | 0.537 | O 89% |
| 165 | 17.57 to 18.12 | 0.82 | 0.03 | 0.525 | O 86% |
| 166 | 17.97 to 18.27 | 0.80 | 0.03 | 0.519 | O 88% |
| 167 | 18.17 to 18.37 | 0.77 | 0.02 | 0.514 | O 90% |
| 168 | 18.31 to 18.46 | 0.75 | 0.03 | 0.510 | O 91% |
| 169 | 18.37 to 18.65 | 0.79 | 0.04 | 0.506 | O 91% |
| 170 | 18.52 to 18.98 | 0.74 | 0.03 | 0.499 | O 92% |
| 171 | 18.99 to 19.13 | 0.73 | 0.03 | 0.486 | O 94% |
| 172 | 19.10 to 19.24 | 0.74 | 0.02 | 0.482 | O 92% |
| 173 | 19.20 to 19.35 | 0.75 | 0.04 | 0.478 | O 91% |
| 174 | 19.33 to 19.47 | 0.69 | 0.06 | 0.474 | O 91% |
| 175 | 19.48 to 19.61 | 0.74 | 0.06 | 0.470 | O 90% |
| 176 | 19.57 to 19.72 | 0.80 | 0.02 | 0.466 | O 88% |
| 177 | 19.89 to 20.12 | 0.71 | 0.01 | 0.453 | O 91% |
| 178 | 20.12 to 20.23 | 0.71 | 0.01 | 0.448 | O 92% |
| 179 | 20.29 to 20.45 | 0.69 | 0.02 | 0.442 | O 91% |
| 180 | 20.38 to 20.54 | 0.71 | 0.02 | 0.439 | O 88% |

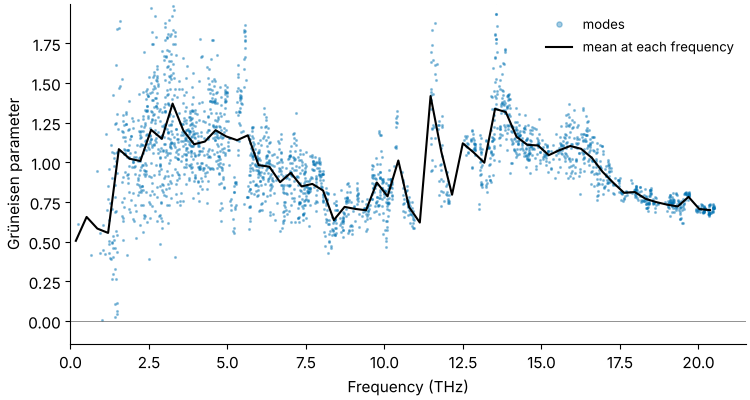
The volume Grüneisen parameters of 2,500 modes of S3 picked at random from the mesh, of which 16 lie outside the plot. A positive one softens as the crystal swells. Modes with a negative one hold 0.3% of the heat capacity at 300 K.

#### Expansion to first order

Warming at a fixed cell builds up a thermal pressure, positive in compression, whose slope with temperature is Σ c·γᵢ/V over the modes, where c is a mode's heat capacity. Letting the cell yield turns that into α = S·Σ c·γ/V. At 300 K, Cv = 2.4368 k per atom and V = 14.072 Å³ per atom, so Cv/V = 2.3908 MPa/K.

| Direction | γ, weighted by heat capacity | Thermal pressure's slope (MPa/K) | α (10⁻⁶/K) |
| --- | --- | --- | --- |
| xx | 0.885 | 2.116 | 14.22 |
| yy | 1.031 | 2.464 | 8.45 |
| zz | 1.168 | 2.793 | 10.62 |
| yz | 0.018 | 0.042 | 3.92 |
| xz | −0.075 | −0.178 | −2.33 |
| xy | −0.029 | −0.069 | 2.01 |

The first three add up to a volume coefficient of 33.3×10⁻⁶/K, and the shears are engineering strains. The tensor's principal values are 7.0, 11.7, 14.6×10⁻⁶/K. Zero-point motion alone swells the static cell by 0.80% in volume. The heat capacity at constant pressure adds T·V·α·C·α, which is 0.0248 k per atom at 300 K.

| T (K) | γ = αBV/Cv | α along a (10⁻⁶/K) | along b | along c | α volume | Volume over the static one (%) | Cp (J/(K mol of atoms)) |
| --- | --- | --- | --- | --- | --- | --- | --- |
| 30 | 1.007 | 1.71 | −0.05 | 1.67 | 3.36 | 0.807 | 1.977 |
| 40 | 1.049 | 3.00 | 0.18 | 2.67 | 5.84 | 0.812 | 3.300 |
| 50 | 1.066 | 4.28 | 0.54 | 3.48 | 8.28 | 0.819 | 4.606 |
| 75 | 1.065 | 6.96 | 1.67 | 4.85 | 13.52 | 0.846 | 7.532 |
| 100 | 1.048 | 8.89 | 2.81 | 5.81 | 17.63 | 0.885 | 9.995 |
| 125 | 1.031 | 10.30 | 3.88 | 6.67 | 21.01 | 0.934 | 12.115 |
| 150 | 1.016 | 11.36 | 4.86 | 7.48 | 23.84 | 0.990 | 13.955 |
| 200 | 0.996 | 12.78 | 6.48 | 8.86 | 28.20 | 1.121 | 16.884 |
| 250 | 0.982 | 13.66 | 7.66 | 9.89 | 31.21 | 1.270 | 18.979 |
| 300 | 0.974 | 14.22 | 8.50 | 10.63 | 33.29 | 1.431 | 20.467 |
| 350 | 0.968 | 14.60 | 9.10 | 11.16 | 34.74 | 1.602 | 21.539 |
| 400 | 0.964 | 14.87 | 9.53 | 11.54 | 35.79 | 1.778 | 22.329 |
| 450 | 0.961 | 15.07 | 9.85 | 11.83 | 36.56 | 1.959 | 22.928 |
| 500 | 0.958 | 15.21 | 10.09 | 12.04 | 37.14 | 2.143 | 23.393 |
| 600 | 0.955 | 15.40 | 10.43 | 12.34 | 37.93 | 2.519 | 24.065 |
| 700 | 0.954 | 15.52 | 10.64 | 12.53 | 38.43 | 2.901 | 24.528 |
| 800 | 0.952 | 15.61 | 10.78 | 12.65 | 38.76 | 3.287 | 24.873 |
| 900 | 0.952 | 15.66 | 10.88 | 12.74 | 39.00 | 3.676 | 25.145 |
| 1000 | 0.951 | 15.70 | 10.95 | 12.81 | 39.17 | 4.067 | 25.370 |

Under 30 K the mesh is too coarse for the few modes that count.

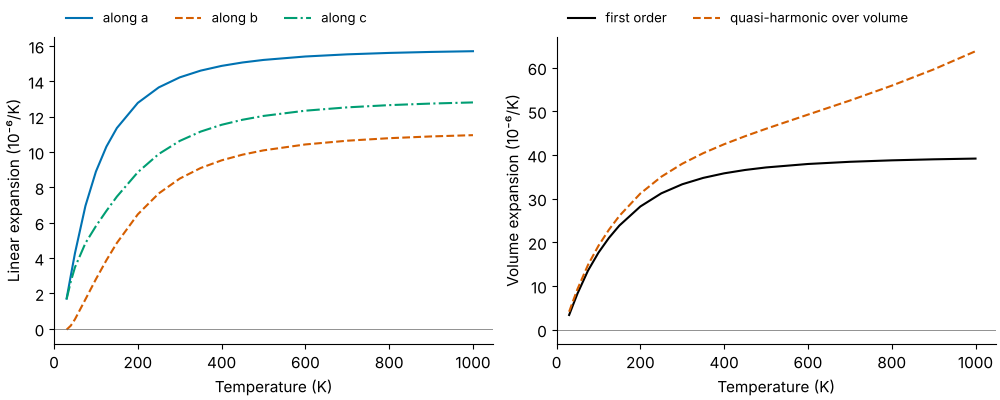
The coefficients of thermal expansion of S3, along the conventional cell's axes to first order (left) and of its volume (right). The quasi-harmonic curve ends where its least free energy leaves the volumes in the fit, or at 1,000 K.

#### The quasi-harmonic approximation over volume

At each of these volumes the cell's shape and the atoms were relaxed in the static potential, and the phonons were calculated again. Energies are in meV per atom, the static one being measured from the static minimum.

| Change (%) | Volume (Å³/atom) | Static energy | Static pressure (GPa) | Lowest mode (THz) | Mean (THz) | Phonons' free energy at 0 K | 300 K | 600 K | 900 K | In the fit |
| --- | --- | --- | --- | --- | --- | --- | --- | --- | --- | --- |
| −3.5 | 13.580 | 4.02 | 2.710 | 0.26 | 9.397 | 58.30 | 22.74 | −76.23 | −212.80 | yes |
| −2.0 | 13.791 | 1.28 | 1.480 | 0.26 | 9.273 | 57.53 | 21.44 | −78.50 | −216.11 | yes |
| −1.0 | 13.932 | 0.31 | 0.719 | 0.26 | 9.193 | 57.03 | 20.59 | −79.98 | −218.26 | yes |
| 0.0 | 14.072 | 0.00 | 0.000 | 0.25 | 9.114 | 56.54 | 19.73 | −81.48 | −220.45 | yes |
| 1.0 | 14.213 | 0.30 | −0.679 | 0.25 | 9.034 | 56.04 | 18.83 | −83.08 | −222.78 | yes |
| 2.0 | 14.354 | 1.18 | −1.318 | 0.25 | 8.958 | 55.57 | 17.98 | −84.57 | −224.95 | yes |
| 3.5 | 14.565 | 3.52 | −2.213 | 0.25 | 8.843 | 54.85 | 16.62 | −87.00 | −228.51 | yes |
| 5.0 | 14.776 | 6.98 | −3.025 | 0.24 | 8.733 | 54.17 | 15.31 | −89.34 | −231.94 | yes |
| 7.0 | 15.057 | 13.16 | −3.984 | 0.23 | 8.589 | 53.28 | 13.30 | −93.01 | −237.35 | yes |
| 9.5 | 15.409 | 22.77 | −4.864 | 0.23 | 8.450 | 52.42 | 11.61 | −96.06 | −241.83 | no |

Modes that are imaginary or under 0.1 THz are left out of the sums, and take their entropy with them. So the fit uses the longest run of volumes round the static one in which a real lowest mode keeps a third of its frequency, the share that is left out changes by under 0.05%, the cell relaxed, and the results lie on smooth curves.

The static energy is fitted by a third-order Birch–Murnaghan curve, which gives the calculated pressures within 0.02 GPa, and the phonons' free energy by a parabola, which misses it at 300 K by at most 0.076 meV per atom. Their sum F is least at the equilibrium volume. There B = V·∂²F/∂V², α = (∂s/∂V)/B with s the entropy, and Cp = Cv + T·V·B·α².

| T (K) | Volume (Å³/atom) | B (GPa) | α volume (10⁻⁶/K) | The same to first order | Cp (J/(K mol of atoms)) |
| --- | --- | --- | --- | --- | --- |
| 0 | 14.1855 | 68.0 | 0.0 | 0.0 | 0.000 |
| 50 | 14.1881 | 67.7 | 9.3 | 8.3 | 4.665 |
| 75 | 14.1926 | 67.4 | 14.8 | 13.5 | 7.603 |
| 100 | 14.1985 | 67.0 | 19.2 | 17.6 | 10.075 |
| 125 | 14.2059 | 66.6 | 22.9 | 21.0 | 12.205 |
| 150 | 14.2147 | 66.2 | 26.1 | 23.8 | 14.053 |
| 200 | 14.2350 | 65.3 | 31.2 | 28.2 | 16.993 |
| 250 | 14.2587 | 64.4 | 35.0 | 31.2 | 19.094 |
| 300 | 14.2849 | 63.4 | 38.0 | 33.3 | 20.588 |
| 350 | 14.3130 | 62.4 | 40.4 | 34.7 | 21.669 |
| 400 | 14.3425 | 61.4 | 42.5 | 35.8 | 22.472 |
| 450 | 14.3736 | 60.3 | 44.3 | 36.6 | 23.087 |
| 500 | 14.4061 | 59.3 | 46.0 | 37.1 | 23.575 |
| 600 | 14.4752 | 57.1 | 49.2 | 37.9 | 24.309 |
| 700 | 14.5487 | 54.8 | 52.4 | 38.4 | 24.860 |
| 800 | 14.6277 | 52.5 | 55.9 | 38.8 | 25.323 |
| 900 | 14.7123 | 50.1 | 59.6 | 39.0 | 25.750 |
| 1000 | 14.8032 | 47.6 | 63.7 | 39.2 | 26.175 |

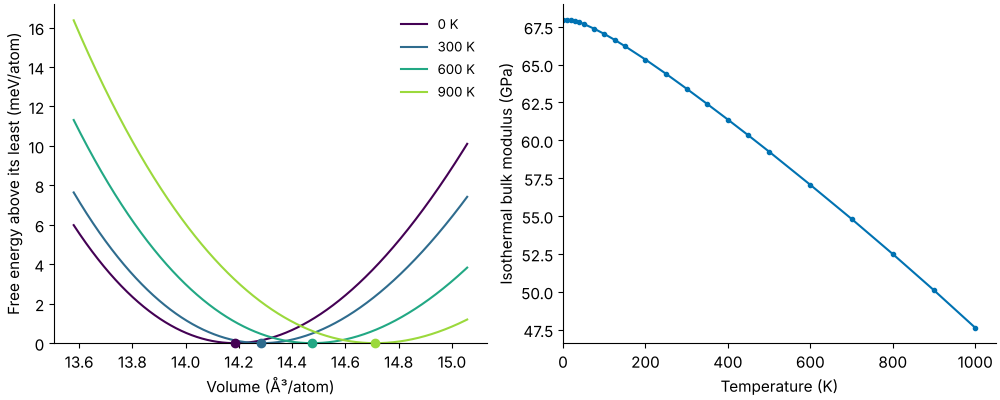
The fitted quasi-harmonic free energy of S3 against volume, each curve measured from its own lowest value, with a dot on each minimum that lies inside the range (left). The bulk modulus is the curvature at the minimum (right).

#### Error bars

The first-order calculation was repeated with a supercell of 1200 atoms, a mesh of 6×6×4 and strains of ±1.0%. Its lowest mode is 0.33 THz. At 300 K the two runs give the following.

| Run | α along a (10⁻⁶/K) | along b | along c | α volume | γ = αBV/Cv | Static B (GPa) | Cp (J/(K mol of atoms)) | Entropy (J/(K mol of atoms)) |
| --- | --- | --- | --- | --- | --- | --- | --- | --- |
| Main | 14.22 | 8.50 | 10.63 | 33.29 | 0.97 | 69.93 | 20.47 | 24.18 |
| Repeated | 14.01 | 8.58 | 10.55 | 33.14 | 0.97 | 69.90 | 20.46 | 24.18 |

The fit over volume was repeated without an outer volume.

| Fit | B (GPa) | α volume (10⁻⁶/K) |
| --- | --- | --- |
| All volumes | 63.41 | 37.99 |
| Without the smallest | 63.10 | 37.78 |
| Without the largest | 64.46 | 36.69 |

| Value | Source | Arithmetic | Change |
| --- | --- | --- | --- |
| Volume expansion, first order (10⁻⁶/K) | supercell, mesh and strain | 33.14 − 33.29 | −0.15 |
| Volume expansion, first order (10⁻⁶/K) | the two theories | 37.99 − 33.29 | 4.70 |
| Volume expansion, quasi-harmonic over volume (10⁻⁶/K) | the two theories | 33.29 − 37.99 | −4.70 |
| Volume expansion, quasi-harmonic over volume (10⁻⁶/K) | the fit's range | 36.69 − 37.99 | −1.30 |
| Grüneisen parameter, αBV/Cv | supercell, mesh and strain | 0.97 − 0.97 | 0.00 |
| Grüneisen parameter, αBV/Cv | the two theories | 4.70 × 0.0292, which is BV/Cv in 10⁶ K | 0.14 |
| Cp (J/(K mol of atoms)) | supercell, mesh and strain | 20.46 − 20.47 | −0.01 |
| Cp (J/(K mol of atoms)) | the expansion's bar | 2 × 4.70/33.29 × 0.21, which is Cp − Cv | 0.06 |
| Vibrational entropy (J/(K mol of atoms)) | supercell, mesh and strain | 24.18 − 24.18 | 0.00 |
| Static bulk modulus (GPa) | supercell, mesh and strain | 69.90 − 69.93 | −0.03 |
| Bulk modulus, quasi-harmonic over volume (GPa) | the fit's range | 64.46 − 63.41 | 1.05 |

A value's bar is the root of the sum of the squares of its changes, and at least one in the last place that is printed.

### The polymorph's values

| At 300 K | Value | Error bar | The bar covers |
| --- | --- | --- | --- |
| Volume expansion, first order (10⁻⁶/K) | 33.3 | ±4.7 | supercell, mesh and strain; the two theories |
| Volume expansion, quasi-harmonic over volume (10⁻⁶/K) | 38.0 | ±4.9 | the two theories; the fit's range |
| Grüneisen parameter, αBV/Cv | 0.97 | ±0.14 | supercell, mesh and strain; the two theories |
| Cp (J/(K mol of atoms)) | 20.47 | ±0.06 | supercell, mesh and strain; the expansion's bar |
| Vibrational entropy (J/(K mol of atoms)) | 24.18 | ±0.01 | supercell, mesh and strain |
| Static bulk modulus (GPa) | 69.9 | ±0.1 | supercell, mesh and strain |
| Bulk modulus, quasi-harmonic over volume (GPa) | 63.4 | ±1.1 | the fit's range |
| Cp (J/(g K)) | 0.428 | ±0.001 | supercell, mesh and strain; the expansion's bar |
| Debye temperature of the hot limit, from the mean square frequency (K) | 664 | not calculated | nothing |

The linear expansion of S3 at 300 K, to first order and in 10⁻⁶/K, is:

| Run | Along a | Along b | Along c | Least principal value | Middle | Greatest |
| --- | --- | --- | --- | --- | --- | --- |
| Main | 14.2 | 8.5 | 10.6 | 7.0 | 11.7 | 14.6 |
| Repeated with other settings | 14.0 | 8.6 | 10.6 | 7.5 | 11.3 | 14.3 |

As a test, six supercells were drawn from the harmonic phonons' own distribution of displacements, with zero-point motion. This is the rms force that the harmonic constants miss in them, as a share of the whole, at the first of 100, 300 and 600 K where it passes 40%. The test's supercell is smaller than the phonons', and has harmonic constants of its own. A large share need not shift an element's mean frequency much.

| T (K) | All atoms of S3 | Li | O | Na | S | Cu | Ag | In | Sn |
| --- | --- | --- | --- | --- | --- | --- | --- | --- | --- |
| 300 | 24% | 33% | 21% | 34% | 28% | 40% | 36% | 24% | 19% |

No bar covers anharmonicity beyond the quasi-harmonic level or the functional's error. For Cu in S3 40% of the rms force isn't harmonic at 300 K, so that element's motion is rough from there. No separate long-range electric term is added to the phonons, so the splitting of longitudinal from transverse optical modes is missing at Γ and rough near it. Values above room temperature assume that the phase survives.

## Powder patterns and thermal motion of polymorph S3

DFT here is VASP in r²SCAN+rVV10.

The phonons here are calculated in the learned interatomic potential that was used for the structure search.

A powder pattern is how a laboratory would recognise the phase. The lines' places follow from the cell by Bragg's law, λ = 2d sin θ, and their strengths from the structure factor F = Σ f·exp(−2π² g·U·g)·exp(2πi g·r), summed over the atoms. Here g is the reciprocal vector of length 1/d, r an atom's place, U its tensor of mean square displacements, and f its scattering strength. For X-rays f starts at the atomic number and falls with sin θ/λ, and for neutrons it's a fixed length, which doesn't grow with the atomic number. Both come from standard tables for neutral, natural atoms. The wavelength is set to λ = 1.5406 Å (copper Kα₁) throughout.

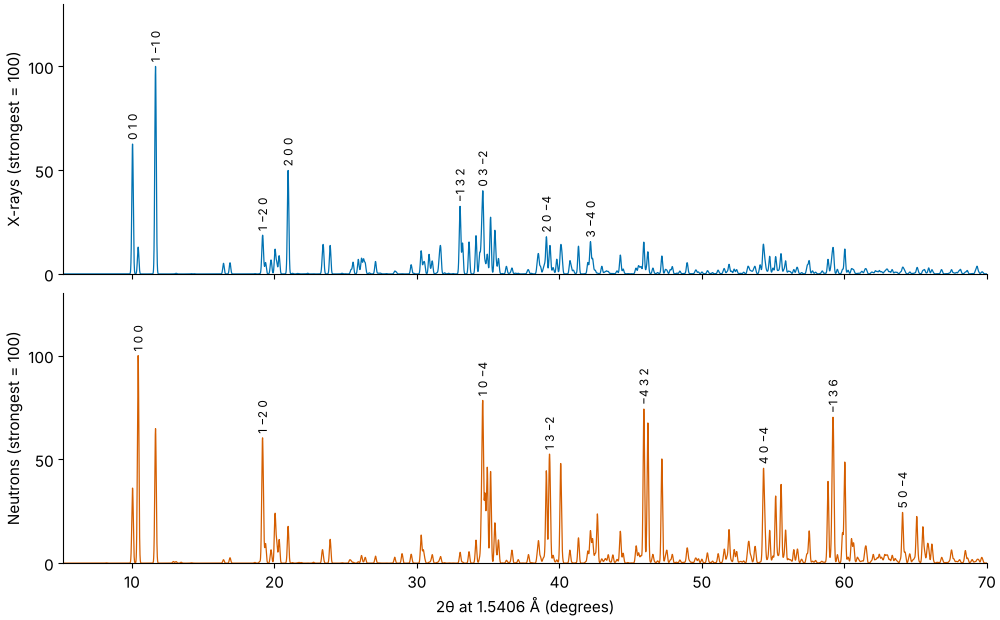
The calculated powder pattern of S3, for X-rays (top) and neutrons (bottom). Lines are given a full width of 0.12°, and some strong peaks are labelled, in the conventional cell of S3, by the reflection that adds the most at their top.

### Polymorph S3

DFT's static cell, in P1, has a = 9.008, b = 9.366 and c = 10.737 Å, with α = 90.1°, β = 91.4° and γ = 110.6°. The thermal strain comes from the learned potential's phonons in twelve strained cells. To first order it is the elastic compliance times Σ E·γ/V, where E is a mode's energy with its zero-point part, γ its Grüneisen tensor and V the volume. At 300 K that gives 0.53%, 0.44% and 0.48% along a, b and c. The cell then has a = 9.056, b = 9.407 and c = 10.788 Å, with α = 90.1°, β = 91.4° and γ = 110.7°, which is 1.4% larger in volume. The fractional coordinates are left as DFT's.

#### Thermal motion

An atom of mass m has U = Σ E·e·e*/(m·ω²), averaged over the mesh's wave vectors and summed over the branches, where E is a mode's energy with its zero-point part and e the atom's part of its eigenvector. These come from the learned potential's harmonic phonons, on a mesh of 8×6×6. A finite mesh misses a little of the longest waves' motion. At 300 K the distinct sites have the following, in Å², with B = 8π²U for the mean.

| Element and Wyckoff letter | x | y | z | Least U | Middle | Greatest | Mean U | B |
| --- | --- | --- | --- | --- | --- | --- | --- | --- |
| Li a | 0.0700 | 0.5325 | 0.4250 | 0.0098 | 0.0104 | 0.0246 | 0.0149 | 1.18 |
| Li a | 0.3995 | 0.6717 | 0.4231 | 0.0096 | 0.0120 | 0.0172 | 0.0130 | 1.02 |
| Li a | 0.0593 | 0.0456 | 0.1613 | 0.0095 | 0.0103 | 0.0193 | 0.0130 | 1.03 |
| Li a | 0.0733 | 0.5342 | 0.9258 | 0.0099 | 0.0105 | 0.0254 | 0.0153 | 1.20 |
| Li a | 0.4009 | 0.6714 | 0.9224 | 0.0101 | 0.0122 | 0.0171 | 0.0131 | 1.04 |
| Li a | 0.0562 | 0.0430 | 0.6601 | 0.0097 | 0.0103 | 0.0192 | 0.0131 | 1.03 |
| O a | 0.0856 | 0.7237 | 0.0031 | 0.0054 | 0.0058 | 0.0094 | 0.0068 | 0.54 |
| O a | 0.0724 | 0.5383 | 0.2408 | 0.0055 | 0.0056 | 0.0083 | 0.0065 | 0.51 |
| O a | 0.0793 | 0.8724 | 0.2516 | 0.0057 | 0.0062 | 0.0081 | 0.0067 | 0.53 |
| O a | 0.3559 | 0.9482 | 0.0810 | 0.0053 | 0.0059 | 0.0110 | 0.0074 | 0.58 |
| O a | 0.3477 | 0.6327 | 0.1021 | 0.0054 | 0.0062 | 0.0113 | 0.0076 | 0.60 |
| O a | 0.3436 | 0.8156 | 0.3262 | 0.0055 | 0.0058 | 0.0120 | 0.0078 | 0.61 |
| O a | 0.1033 | 0.2256 | 0.2598 | 0.0053 | 0.0058 | 0.0106 | 0.0072 | 0.57 |
| O a | 0.1083 | 0.0594 | 0.4889 | 0.0053 | 0.0057 | 0.0111 | 0.0074 | 0.58 |
| O a | 0.0986 | 0.3622 | 0.0049 | 0.0056 | 0.0061 | 0.0098 | 0.0072 | 0.57 |
| O a | 0.3768 | 0.3227 | 0.0887 | 0.0059 | 0.0060 | 0.0080 | 0.0066 | 0.52 |
| O a | 0.3746 | 0.1404 | 0.3528 | 0.0057 | 0.0059 | 0.0116 | 0.0077 | 0.61 |
| O a | 0.3685 | 0.4712 | 0.3325 | 0.0055 | 0.0061 | 0.0092 | 0.0069 | 0.55 |
| O a | 0.0806 | 0.7235 | 0.5018 | 0.0054 | 0.0057 | 0.0083 | 0.0065 | 0.51 |
| O a | 0.0710 | 0.5358 | 0.7411 | 0.0055 | 0.0056 | 0.0082 | 0.0064 | 0.51 |
| O a | 0.0718 | 0.8684 | 0.7516 | 0.0056 | 0.0062 | 0.0081 | 0.0066 | 0.52 |
| O a | 0.3521 | 0.9475 | 0.5829 | 0.0053 | 0.0057 | 0.0103 | 0.0071 | 0.56 |
| O a | 0.3435 | 0.6336 | 0.6019 | 0.0054 | 0.0057 | 0.0103 | 0.0071 | 0.56 |
| O a | 0.3393 | 0.8139 | 0.8251 | 0.0054 | 0.0057 | 0.0117 | 0.0076 | 0.60 |
| O a | 0.1007 | 0.2237 | 0.7596 | 0.0053 | 0.0058 | 0.0108 | 0.0073 | 0.58 |
| O a | 0.1078 | 0.0592 | 0.9904 | 0.0053 | 0.0056 | 0.0112 | 0.0073 | 0.58 |
| O a | 0.0974 | 0.3623 | 0.5038 | 0.0056 | 0.0060 | 0.0099 | 0.0072 | 0.57 |
| O a | 0.3743 | 0.3241 | 0.5873 | 0.0057 | 0.0058 | 0.0090 | 0.0069 | 0.54 |
| O a | 0.3711 | 0.1384 | 0.8520 | 0.0057 | 0.0058 | 0.0118 | 0.0078 | 0.61 |
| O a | 0.3670 | 0.4684 | 0.8328 | 0.0054 | 0.0061 | 0.0094 | 0.0070 | 0.55 |
| Na a | 0.5731 | 0.8469 | 0.1622 | 0.0136 | 0.0176 | 0.0420 | 0.0244 | 1.93 |
| Na a | 0.8875 | 0.1287 | 0.4084 | 0.0135 | 0.0199 | 0.0295 | 0.0210 | 1.66 |
| Na a | 0.5609 | 0.8646 | 0.6707 | 0.0121 | 0.0145 | 0.0299 | 0.0188 | 1.49 |
| Na a | 0.8882 | 0.1250 | 0.9075 | 0.0127 | 0.0190 | 0.0302 | 0.0206 | 1.63 |
| S a | 0.7348 | 0.1874 | 0.1421 | 0.0080 | 0.0094 | 0.0149 | 0.0107 | 0.85 |
| S a | 0.6985 | 0.8093 | 0.4205 | 0.0083 | 0.0096 | 0.0133 | 0.0104 | 0.82 |
| S a | 0.7284 | 0.1902 | 0.6383 | 0.0078 | 0.0088 | 0.0145 | 0.0104 | 0.82 |
| S a | 0.6943 | 0.8175 | 0.8991 | 0.0092 | 0.0098 | 0.0131 | 0.0107 | 0.85 |
| Cu a | 0.6066 | 0.5607 | 0.3336 | 0.0081 | 0.0114 | 0.0140 | 0.0112 | 0.88 |
| Cu a | 0.8556 | 0.7674 | 0.2816 | 0.0073 | 0.0139 | 0.0274 | 0.0162 | 1.28 |
| Cu a | 0.5675 | 0.5085 | 0.0988 | 0.0075 | 0.0132 | 0.0255 | 0.0154 | 1.22 |
| Cu a | 0.6077 | 0.5539 | 0.8516 | 0.0081 | 0.0106 | 0.0128 | 0.0105 | 0.83 |
| Cu a | 0.8385 | 0.7564 | 0.7548 | 0.0076 | 0.0126 | 0.0276 | 0.0159 | 1.26 |
| Cu a | 0.8521 | 0.6847 | 0.5175 | 0.0076 | 0.0177 | 0.0223 | 0.0159 | 1.25 |
| Ag a | 0.8283 | 0.6814 | 0.0409 | 0.0073 | 0.0103 | 0.0201 | 0.0126 | 0.99 |
| Ag a | 0.7181 | 0.3749 | 0.4637 | 0.0087 | 0.0145 | 0.0247 | 0.0160 | 1.26 |
| Ag a | 0.5874 | 0.5655 | 0.6054 | 0.0085 | 0.0115 | 0.0186 | 0.0129 | 1.02 |
| Ag a | 0.7168 | 0.3600 | 0.9613 | 0.0098 | 0.0143 | 0.0263 | 0.0168 | 1.33 |
| In a | 0.8138 | 0.4692 | 0.2301 | 0.0066 | 0.0088 | 0.0099 | 0.0084 | 0.67 |
| In a | 0.4566 | 0.1558 | 0.1737 | 0.0057 | 0.0063 | 0.0076 | 0.0066 | 0.52 |
| In a | 0.8140 | 0.4693 | 0.7283 | 0.0065 | 0.0090 | 0.0114 | 0.0089 | 0.71 |
| In a | 0.4509 | 0.1599 | 0.6718 | 0.0055 | 0.0063 | 0.0075 | 0.0064 | 0.51 |
| Sn a | 0.2081 | 0.7517 | 0.1685 | 0.0039 | 0.0040 | 0.0061 | 0.0047 | 0.37 |
| Sn a | 0.2202 | 0.9263 | 0.4168 | 0.0038 | 0.0039 | 0.0069 | 0.0049 | 0.38 |
| Sn a | 0.2433 | 0.2680 | 0.4188 | 0.0038 | 0.0041 | 0.0067 | 0.0049 | 0.38 |
| Sn a | 0.2151 | 0.4230 | 0.1715 | 0.0038 | 0.0041 | 0.0060 | 0.0046 | 0.37 |
| Sn a | 0.2012 | 0.7500 | 0.6694 | 0.0039 | 0.0039 | 0.0058 | 0.0045 | 0.36 |
| Sn a | 0.2162 | 0.9241 | 0.9164 | 0.0038 | 0.0039 | 0.0071 | 0.0049 | 0.39 |
| Sn a | 0.2415 | 0.2665 | 0.9185 | 0.0038 | 0.0041 | 0.0066 | 0.0048 | 0.38 |
| Sn a | 0.2142 | 0.4209 | 0.6709 | 0.0037 | 0.0041 | 0.0061 | 0.0046 | 0.37 |

| T (K) | Mean U of Li | Mean U of O | Mean U of Na | Mean U of S | Mean U of Cu | Mean U of Ag | Mean U of In | Mean U of Sn |
| --- | --- | --- | --- | --- | --- | --- | --- | --- |
| 0 | 0.0071 | 0.0029 | 0.0055 | 0.0029 | 0.0026 | 0.0020 | 0.0014 | 0.0010 |
| 100 | 0.0080 | 0.0038 | 0.0085 | 0.0045 | 0.0053 | 0.0052 | 0.0028 | 0.0018 |
| 200 | 0.0105 | 0.0053 | 0.0146 | 0.0074 | 0.0096 | 0.0098 | 0.0052 | 0.0033 |
| 300 | 0.0137 | 0.0071 | 0.0212 | 0.0106 | 0.0142 | 0.0146 | 0.0076 | 0.0047 |
| 400 | 0.0173 | 0.0090 | 0.0279 | 0.0138 | 0.0188 | 0.0193 | 0.0101 | 0.0063 |
| 600 | 0.0248 | 0.0131 | 0.0415 | 0.0205 | 0.0281 | 0.0289 | 0.0150 | 0.0093 |
| 900 | 0.0363 | 0.0193 | 0.0621 | 0.0306 | 0.0420 | 0.0434 | 0.0225 | 0.0139 |

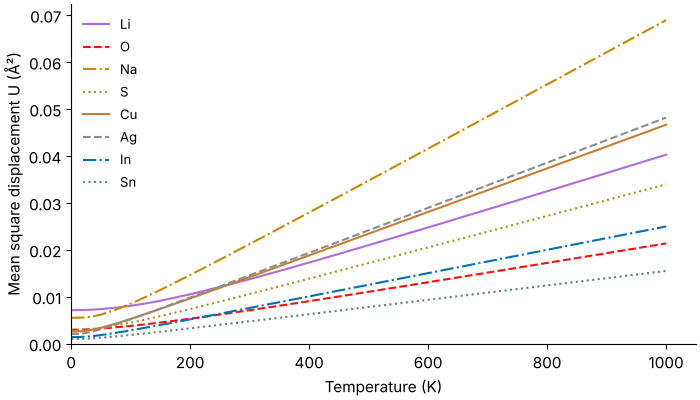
The harmonic mean square displacement along one direction in S3, averaged over directions and over each element's atoms. What remains at 0 K is zero-point motion.

#### The strongest X-ray line, worked through

For 1 −1 0, d = 7.5864 Å, so 2θ = 11.66° and sin θ/λ = 0.0659 per Å. Each element's sum is over its atoms in the calculated cell of 60, and holds their phases and thermal factors.

| Element | f (electrons) | Sum, real part | Imaginary part |
| --- | --- | --- | --- |
| Li | 2.54 | −0.217 | −2.281 |
| O | 7.65 | 0.098 | 0.520 |
| Na | 10.33 | −0.340 | −3.905 |
| S | 15.13 | −0.444 | −1.865 |
| Cu | 28.09 | 5.026 | 2.853 |
| Ag | 45.56 | 0.418 | 2.537 |
| In | 47.31 | −1.685 | 3.564 |
| Sn | 48.23 | 0.055 | 0.259 |

Adding f times each sum gives |F| = 315.1 electrons. The line's strength is |F|² times the number of equivalent reflections, 2, times the Lorentz and polarisation factor (1 + cos²2θ)/(sin²θ·cos θ) = 191.0. Neutrons have the same form without the factor 1 + cos²2θ.

#### Lines

From 2θ = 3.1° to 70°, 265 distinct reflections reach 1% of the strongest for X-rays or for neutrons. These are the 150 strongest. Reflections that overlap are listed apart.

| h k l | d (Å) | 2θ (°) | Equivalents | X-ray F (electrons) | X-ray strength (strongest = 100) | Neutron F (fm) | Neutron strength (strongest = 100) |
| --- | --- | --- | --- | --- | --- | --- | --- |
| 0 1 0 | 8.8010 | 10.04 | 2 | 214.5 | 62.6 | 34.0 | 36.2 |
| 1 0 0 | 8.4698 | 10.44 | 2 | 101.3 | 12.9 | 58.8 | 100.0 |
| 1 −1 0 | 7.5864 | 11.66 | 2 | 315.1 | 100.0 | 52.8 | 64.8 |
| 0 0 2 | 5.3922 | 16.43 | 2 | 101.1 | 5.1 | 11.8 | 1.6 |
| 1 1 0 | 5.2468 | 16.88 | 2 | 106.6 | 5.4 | 15.2 | 2.6 |
| 1 −2 0 | 4.6309 | 19.15 | 2 | 174.6 | 11.1 | 70.0 | 42.8 |
| 0 1 −2 | 4.6193 | 19.20 | 2 | 162.0 | 9.5 | 52.0 | 23.5 |
| 0 1 2 | 4.5767 | 19.38 | 2 | 123.3 | 5.4 | 32.9 | 9.2 |
| 1 0 2 | 4.4946 | 19.74 | 2 | 94.1 | 3.0 | 19.4 | 3.1 |
| 2 −1 0 | 4.4847 | 19.78 | 2 | 112.5 | 4.3 | 21.9 | 3.9 |
| −1 1 2 | 4.4264 | 20.04 | 2 | 186.5 | 11.6 | 54.1 | 23.4 |
| 0 2 0 | 4.4005 | 20.16 | 2 | 126.6 | 5.3 | 34.6 | 9.5 |
| 1 −1 2 | 4.3644 | 20.33 | 2 | 164.9 | 8.8 | 38.2 | 11.4 |
| 2 0 0 | 4.2349 | 20.96 | 2 | 405.2 | 49.8 | 49.0 | 17.6 |
| 1 1 −2 | 3.8039 | 23.37 | 2 | 149.1 | 5.4 | 31.3 | 5.8 |
| 2 −2 0 | 3.7932 | 23.43 | 2 | 218.6 | 11.5 | 15.8 | 1.5 |
| 1 1 2 | 3.7184 | 23.91 | 2 | 244.1 | 13.7 | 44.9 | 11.5 |
| −2 1 2 | 3.4876 | 25.52 | 2 | 167.6 | 5.6 | 9.2 | 0.4 |
| 1 2 0 | 3.4395 | 25.88 | 2 | 187.0 | 6.8 | 11.5 | 0.6 |
| 2 −1 2 | 3.4098 | 26.11 | 2 | 196.5 | 7.4 | 27.7 | 3.7 |
| 0 2 2 | 3.3921 | 26.25 | 2 | 188.2 | 6.7 | 8.4 | 0.3 |
| 2 1 0 | 3.3783 | 26.36 | 2 | 139.4 | 3.6 | 17.3 | 1.4 |
| 2 0 2 | 3.2882 | 27.10 | 2 | 181.4 | 5.8 | 27.4 | 3.4 |
| 2 −2 2 | 3.0809 | 28.96 | 2 | 23.5 | 0.1 | 34.1 | 4.6 |
| 3 −1 0 | 3.0159 | 29.60 | 2 | 172.5 | 4.4 | 32.3 | 4.0 |
| 2 −3 0 | 2.9475 | 30.30 | 2 | 281.9 | 11.1 | 60.9 | 13.4 |
| 0 3 0 | 2.9337 | 30.45 | 2 | 168.7 | 3.9 | 40.5 | 5.9 |
| 1 2 −2 | 2.9250 | 30.54 | 2 | 186.8 | 4.8 | 23.4 | 2.0 |
| 2 1 −2 | 2.8960 | 30.85 | 2 | 264.4 | 9.4 | 11.1 | 0.4 |
| 1 2 2 | 2.8752 | 31.08 | 2 | 212.7 | 6.0 | 33.9 | 4.0 |
| 2 1 2 | 2.8308 | 31.58 | 2 | 236.3 | 7.1 | 15.5 | 0.8 |
| 3 0 0 | 2.8233 | 31.67 | 2 | 301.3 | 11.5 | 28.7 | 2.7 |
| 1 −3 2 | 2.7121 | 33.00 | 2 | 297.2 | 10.3 | 16.6 | 0.8 |
| −1 3 2 | 2.7092 | 33.04 | 2 | 454.0 | 23.9 | 38.3 | 4.5 |
| 0 0 4 | 2.6961 | 33.20 | 2 | 358.6 | 14.7 | 13.4 | 0.5 |
| −3 1 2 | 2.6606 | 33.66 | 2 | 372.1 | 15.4 | 43.1 | 5.5 |
| 2 2 0 | 2.6234 | 34.15 | 2 | 411.7 | 18.3 | 61.4 | 10.9 |
| 3 −1 2 | 2.6046 | 34.40 | 2 | 301.7 | 9.7 | 27.8 | 2.2 |
| −2 3 2 | 2.5952 | 34.53 | 2 | 380.3 | 15.2 | 85.5 | 20.7 |
| 1 0 −4 | 2.5891 | 34.62 | 2 | 197.2 | 4.1 | 118.4 | 39.6 |
| 0 3 −2 | 2.5883 | 34.63 | 2 | 520.5 | 28.3 | 106.1 | 31.8 |
| 0 1 −4 | 2.5854 | 34.67 | 2 | 256.3 | 6.9 | 37.4 | 3.9 |
| 2 −3 2 | 2.5776 | 34.78 | 2 | 225.2 | 5.3 | 106.1 | 31.5 |
| 0 1 4 | 2.5704 | 34.88 | 2 | 132.9 | 1.8 | 49.5 | 6.8 |
| 0 3 2 | 2.5658 | 34.94 | 2 | 253.2 | 6.6 | 114.4 | 36.3 |
| −3 2 2 | 2.5648 | 34.96 | 2 | 138.4 | 2.0 | 49.2 | 6.7 |
| 1 0 4 | 2.5495 | 35.17 | 2 | 506.7 | 26.0 | 126.8 | 44.0 |
| 3 0 −2 | 2.5290 | 35.47 | 2 | 242.4 | 5.8 | 31.2 | 2.6 |
| 3 −3 0 | 2.5288 | 35.47 | 2 | 254.9 | 6.4 | 51.1 | 7.0 |
| 1 −1 4 | 2.5286 | 35.47 | 2 | 288.2 | 8.2 | 58.8 | 9.3 |
| 3 −2 2 | 2.5216 | 35.57 | 2 | 205.8 | 4.2 | 36.1 | 3.5 |
| 1 3 0 | 2.5114 | 35.72 | 2 | 270.7 | 7.2 | 64.5 | 11.1 |
| 3 0 2 | 2.4742 | 36.28 | 2 | 192.9 | 3.5 | 21.6 | 1.2 |
| 3 1 0 | 2.4486 | 36.67 | 2 | 173.2 | 2.8 | 49.3 | 6.2 |
| 1 1 4 | 2.3762 | 37.83 | 2 | 130.6 | 1.5 | 40.7 | 4.0 |
| 2 2 2 | 2.3382 | 38.47 | 2 | 191.7 | 3.1 | 33.4 | 2.6 |
| −2 1 4 | 2.3345 | 38.53 | 2 | 230.6 | 4.4 | 40.8 | 3.9 |
| −1 2 4 | 2.3337 | 38.55 | 2 | 210.7 | 3.7 | 49.5 | 5.7 |
| 1 −2 4 | 2.3263 | 38.67 | 2 | 205.4 | 3.5 | 35.6 | 2.9 |
| 0 2 −4 | 2.3097 | 38.96 | 2 | 220.6 | 3.9 | 32.5 | 2.4 |
| −3 3 2 | 2.3028 | 39.09 | 2 | 248.4 | 4.9 | 137.1 | 42.5 |
| 2 0 −4 | 2.3023 | 39.09 | 2 | 400.3 | 12.8 | 28.6 | 1.8 |
| 1 3 −2 | 2.2913 | 39.29 | 2 | 244.8 | 4.7 | 130.9 | 38.4 |
| 0 2 4 | 2.2884 | 39.34 | 2 | 186.5 | 2.7 | 49.1 | 5.4 |
| 2 −1 4 | 2.2876 | 39.35 | 2 | 318.9 | 8.0 | 90.9 | 18.4 |
| 3 −3 2 | 2.2765 | 39.56 | 2 | 193.2 | 2.9 | 40.4 | 3.6 |
| 1 3 2 | 2.2620 | 39.82 | 2 | 300.4 | 6.9 | 22.7 | 1.1 |
| 2 0 4 | 2.2473 | 40.09 | 2 | 186.5 | 2.6 | 131.5 | 37.4 |
| 4 −1 0 | 2.2471 | 40.10 | 2 | 348.2 | 9.2 | 67.1 | 9.7 |
| 4 −2 0 | 2.2424 | 40.18 | 2 | 317.9 | 7.6 | 38.9 | 3.3 |
| −2 2 4 | 2.2132 | 40.74 | 2 | 286.5 | 6.0 | 54.2 | 6.2 |
| 2 −2 4 | 2.1822 | 41.34 | 2 | 434.1 | 13.3 | 77.2 | 12.2 |
| 1 −4 2 | 2.1496 | 42.00 | 2 | 278.9 | 5.3 | 53.2 | 5.6 |
| 1 2 −4 | 2.1417 | 42.16 | 2 | 201.3 | 2.7 | 41.3 | 3.4 |
| 3 −4 0 | 2.1402 | 42.19 | 2 | 424.8 | 12.2 | 76.8 | 11.6 |
| 2 1 −4 | 2.1337 | 42.32 | 2 | 311.1 | 6.5 | 73.5 | 10.6 |
| 2 −4 2 | 2.1248 | 42.51 | 2 | 161.9 | 1.7 | 46.8 | 4.3 |
| 4 0 0 | 2.1174 | 42.67 | 2 | 81.3 | 0.4 | 110.6 | 23.7 |
| 1 2 4 | 2.1026 | 42.98 | 2 | 223.2 | 3.2 | 25.1 | 1.2 |
| 2 1 4 | 2.0818 | 43.43 | 2 | 116.8 | 0.9 | 41.9 | 3.3 |
| 3 2 0 | 2.0675 | 43.75 | 2 | 44.4 | 0.1 | 43.7 | 3.5 |
| 0 4 −2 | 2.0446 | 44.26 | 2 | 265.0 | 4.3 | 67.1 | 8.2 |
| −1 3 4 | 2.0431 | 44.30 | 2 | 265.6 | 4.3 | 60.4 | 6.6 |
| −3 1 4 | 2.0354 | 44.48 | 2 | 198.3 | 2.4 | 51.4 | 4.7 |
| −2 3 4 | 1.9975 | 45.37 | 2 | 173.6 | 1.7 | 41.8 | 3.0 |
| −3 4 2 | 1.9962 | 45.40 | 2 | 101.9 | 0.6 | 45.7 | 3.6 |
| −3 2 4 | 1.9898 | 45.55 | 2 | 244.9 | 3.4 | 42.8 | 3.2 |
| 0 3 4 | 1.9749 | 45.91 | 2 | 282.1 | 4.4 | 69.6 | 8.3 |
| −4 3 2 | 1.9743 | 45.93 | 2 | 441.7 | 10.9 | 196.2 | 65.5 |
| 1 4 0 | 1.9672 | 46.10 | 2 | 193.8 | 2.1 | 42.9 | 3.1 |
| 2 3 −2 | 1.9629 | 46.21 | 2 | 433.3 | 10.3 | 199.5 | 67.0 |
| 3 0 4 | 1.9244 | 47.19 | 2 | 405.4 | 8.6 | 175.8 | 50.2 |
| 3 2 2 | 1.9149 | 47.44 | 2 | 194.2 | 2.0 | 42.3 | 2.9 |
| 4 1 0 | 1.9109 | 47.54 | 2 | 174.8 | 1.6 | 60.4 | 5.9 |
| 4 −4 0 | 1.8966 | 47.93 | 2 | 263.3 | 3.5 | 51.5 | 4.2 |
| 2 2 4 | 1.8592 | 48.95 | 2 | 205.0 | 2.0 | 44.8 | 3.1 |
| 1 4 −2 | 1.8574 | 49.00 | 2 | 152.3 | 1.1 | 45.5 | 3.2 |
| 5 −2 0 | 1.8096 | 50.39 | 2 | 169.6 | 1.3 | 55.6 | 4.5 |
| 5 −1 0 | 1.7845 | 51.15 | 2 | 193.3 | 1.6 | 55.8 | 4.4 |
| 1 −4 4 | 1.7705 | 51.58 | 2 | 218.8 | 2.1 | 67.0 | 6.3 |
| 1 −5 2 | 1.7604 | 51.90 | 2 | 172.0 | 1.3 | 63.9 | 5.7 |
| 0 5 0 | 1.7602 | 51.90 | 2 | 154.6 | 1.0 | 49.6 | 3.4 |
| −2 4 4 | 1.7597 | 51.92 | 2 | 233.0 | 2.3 | 68.9 | 6.6 |
| 3 3 0 | 1.7489 | 52.26 | 2 | 168.9 | 1.2 | 49.4 | 3.3 |
| 1 −1 6 | 1.7432 | 52.45 | 2 | 165.9 | 1.1 | 49.7 | 3.4 |
| 2 4 0 | 1.7197 | 53.22 | 2 | 268.9 | 2.9 | 63.7 | 5.4 |
| −3 5 2 | 1.7171 | 53.31 | 2 | 244.1 | 2.4 | 81.4 | 8.8 |
| 4 −2 4 | 1.7049 | 53.72 | 2 | 234.1 | 2.1 | 63.2 | 5.2 |
| 5 −2 2 | 1.7031 | 53.78 | 2 | 150.4 | 0.9 | 49.0 | 3.1 |
| 5 0 0 | 1.6940 | 54.10 | 2 | 327.0 | 4.1 | 9.7 | 0.1 |
| 1 1 6 | 1.6887 | 54.28 | 2 | 316.5 | 3.8 | 63.2 | 5.1 |
| 4 0 −4 | 1.6873 | 54.33 | 2 | 525.2 | 10.5 | 174.2 | 39.0 |
| −3 4 4 | 1.6846 | 54.42 | 2 | 162.5 | 1.0 | 52.2 | 3.5 |
| −5 3 2 | 1.6845 | 54.43 | 2 | 338.3 | 4.3 | 99.0 | 12.6 |
| 4 −5 0 | 1.6753 | 54.75 | 2 | 240.6 | 2.2 | 60.4 | 4.6 |
| 3 3 −2 | 1.6748 | 54.76 | 2 | 395.9 | 5.9 | 93.8 | 11.2 |
| 5 −3 2 | 1.6632 | 55.18 | 2 | 470.5 | 8.1 | 158.5 | 31.5 |
| 2 −1 6 | 1.6553 | 55.47 | 2 | 199.1 | 1.4 | 51.1 | 3.3 |
| 3 3 2 | 1.6526 | 55.56 | 2 | 483.9 | 8.5 | 169.5 | 35.6 |
| 4 0 4 | 1.6441 | 55.88 | 2 | 401.2 | 5.8 | 107.9 | 14.3 |
| 5 0 −2 | 1.6286 | 56.46 | 2 | 236.7 | 2.0 | 69.5 | 5.8 |
| 3 2 4 | 1.6216 | 56.72 | 2 | 252.4 | 2.2 | 68.8 | 5.7 |
| 2 1 −6 | 1.6037 | 57.41 | 2 | 298.5 | 3.0 | 40.2 | 1.9 |
| 1 4 −4 | 1.6010 | 57.52 | 2 | 293.9 | 2.9 | 72.0 | 6.1 |
| 4 2 2 | 1.6004 | 57.54 | 2 | 318.9 | 3.4 | 90.3 | 9.6 |
| 2 −6 0 | 1.5678 | 58.85 | 2 | 469.3 | 7.0 | 186.0 | 39.2 |
| −4 4 4 | 1.5623 | 59.09 | 2 | 316.7 | 3.2 | 59.3 | 4.0 |
| 1 −3 6 | 1.5602 | 59.17 | 2 | 462.5 | 6.7 | 194.6 | 42.6 |
| −1 3 6 | 1.5586 | 59.24 | 2 | 529.0 | 8.8 | 201.3 | 45.5 |
| 1 5 −2 | 1.5521 | 59.51 | 2 | 259.7 | 2.1 | 57.9 | 3.7 |
| 3 −6 0 | 1.5436 | 59.87 | 2 | 262.9 | 2.1 | 113.1 | 14.1 |
| −2 3 6 | 1.5402 | 60.02 | 2 | 223.1 | 1.5 | 106.7 | 12.5 |
| 0 3 −6 | 1.5398 | 60.04 | 2 | 301.7 | 2.8 | 107.2 | 12.6 |
| 1 −6 0 | 1.5396 | 60.04 | 2 | 332.1 | 3.4 | 119.7 | 15.8 |
| 2 −3 6 | 1.5291 | 60.50 | 2 | 267.7 | 2.1 | 100.9 | 11.1 |
| 0 3 6 | 1.5256 | 60.65 | 2 | 219.4 | 1.4 | 88.7 | 8.5 |
| 6 −2 0 | 1.5079 | 61.44 | 2 | 245.3 | 1.7 | 66.2 | 4.7 |
| −5 1 4 | 1.5062 | 61.52 | 2 | 174.0 | 0.9 | 52.8 | 3.0 |
| 6 −3 0 | 1.4949 | 62.03 | 2 | 131.0 | 0.5 | 62.8 | 4.1 |
| 5 0 −4 | 1.4519 | 64.09 | 2 | 291.1 | 2.2 | 150.8 | 22.7 |
| 4 2 −4 | 1.4480 | 64.28 | 2 | 129.7 | 0.4 | 62.5 | 3.9 |
| 4 3 −2 | 1.4414 | 64.61 | 2 | 162.5 | 0.7 | 55.7 | 3.1 |
| 6 −3 2 | 1.4321 | 65.08 | 2 | 233.9 | 1.4 | 142.7 | 19.9 |
| 3 1 6 | 1.4313 | 65.12 | 2 | 261.8 | 1.7 | 57.3 | 3.2 |
| 4 3 2 | 1.4238 | 65.51 | 2 | 238.8 | 1.4 | 131.9 | 16.9 |
| 5 0 4 | 1.4174 | 65.84 | 2 | 53.5 | 0.1 | 83.1 | 6.6 |
| 6 −1 2 | 1.4158 | 65.92 | 2 | 254.3 | 1.6 | 62.4 | 3.7 |
| 6 0 0 | 1.4116 | 66.14 | 2 | 225.6 | 1.3 | 89.9 | 7.7 |
| 6 −4 2 | 1.3859 | 67.53 | 2 | 239.0 | 1.3 | 72.3 | 4.9 |
| 5 1 −4 | 1.3687 | 68.50 | 2 | 182.1 | 0.8 | 76.4 | 5.3 |

### Limits

As a test, six supercells were drawn from the harmonic phonons' own distribution of displacements, with zero-point motion. This is the rms force that the harmonic constants miss in them, as a share of the whole, at the first of 100, 300 and 600 K where it passes 40%. The test's supercell is smaller than the phonons', and has harmonic constants of its own. A large share need not shift an element's mean frequency much.

| T (K) | All atoms of S3 | Li | O | Na | S | Cu | Ag | In | Sn |
| --- | --- | --- | --- | --- | --- | --- | --- | --- | --- |
| 300 | 24% | 33% | 21% | 34% | 28% | 40% | 36% | 24% | 19% |

Texture, absorption, anomalous scattering and diffuse scattering are left out. Neutrons are strongly absorbed by natural In, and that absorption is left out. For Cu in S3 40% of the rms force isn't harmonic at 300 K, so that element's motion is rough from there. No separate long-range electric term is added to the phonons, so the splitting of longitudinal from transverse optical modes is missing at Γ and rough near it.

## Local structure and the atoms' vibrations of polymorph S3

The phonons here are calculated in the learned interatomic potential that was used for the structure search.

Total scattering and X-ray absorption fine structure see distances between atoms, blurred by vibration. Neighbours tend to move together, so the blur is less than their separate motions would give. For two atoms joined by the unit vector d, the mean square relative displacement is σ² = d·U₁·d + d·U₂·d − 2⟨(d·u₁)(d·u₂)⟩, where U is an atom's own mean square displacement and the last term is summed over all the phonons with their phases.

### Polymorph S3

The phonons are the learned potential's, from a supercell of 2880 atoms and a mesh of 8×6×6 wave vectors. Distances are those of its static structure, with no thermal expansion.

#### Near contacts

Each row is a set of contacts that symmetry makes equal, in the first shell of its two elements. Two elements are listed if their shortest distance is within 1.25 times the larger of their nearest-neighbour distances. A shell ends at the widest gap in their distances that begins within 1.35 times the shortest. σ² is in Å². The last column is the share of the two atoms' separate motion at 300 K that their moving together removes.

| Pair | Length (Å) | In the primitive cell | σ² at 20 K | σ² at 100 K | σ² at 200 K | σ² at 300 K | σ² at 450 K | σ² at 600 K | Correlation |
| --- | --- | --- | --- | --- | --- | --- | --- | --- | --- |
| Li–O | 1.885 | 1 | 0.0065 | 0.0065 | 0.0069 | 0.0079 | 0.0098 | 0.0121 | 50% |
| Li–O | 1.889 | 1 | 0.0066 | 0.0067 | 0.0071 | 0.0081 | 0.0101 | 0.0125 | 52% |
| Li–O | 1.894 | 1 | 0.0067 | 0.0068 | 0.0074 | 0.0084 | 0.0107 | 0.0132 | 50% |
| Li–O | 1.895 | 1 | 0.0067 | 0.0068 | 0.0073 | 0.0083 | 0.0105 | 0.0130 | 51% |
| Li–O | 1.895 | 1 | 0.0066 | 0.0067 | 0.0072 | 0.0082 | 0.0102 | 0.0127 | 50% |
| Li–O | 1.899 | 1 | 0.0067 | 0.0068 | 0.0073 | 0.0083 | 0.0105 | 0.0130 | 51% |
| Li–O | 1.904 | 1 | 0.0069 | 0.0069 | 0.0075 | 0.0086 | 0.0109 | 0.0135 | 50% |
| Li–O | 1.908 | 1 | 0.0070 | 0.0071 | 0.0077 | 0.0089 | 0.0113 | 0.0141 | 48% |
| Li–O | 1.926 | 1 | 0.0071 | 0.0071 | 0.0077 | 0.0089 | 0.0113 | 0.0141 | 49% |
| Li–O | 1.937 | 1 | 0.0071 | 0.0072 | 0.0078 | 0.0091 | 0.0115 | 0.0144 | 48% |
| Li–O | 1.942 | 1 | 0.0074 | 0.0075 | 0.0082 | 0.0097 | 0.0124 | 0.0156 | 46% |
| Li–O | 1.946 | 1 | 0.0075 | 0.0076 | 0.0083 | 0.0098 | 0.0126 | 0.0158 | 45% |
| Li–O | 1.980 | 1 | 0.0079 | 0.0080 | 0.0089 | 0.0105 | 0.0137 | 0.0172 | 41% |
| Li–O | 1.988 | 1 | 0.0080 | 0.0081 | 0.0091 | 0.0108 | 0.0141 | 0.0178 | 40% |
| Li–O | 1.997 | 1 | 0.0083 | 0.0085 | 0.0096 | 0.0116 | 0.0154 | 0.0195 | 35% |
| Li–O | 1.999 | 1 | 0.0083 | 0.0085 | 0.0097 | 0.0117 | 0.0155 | 0.0197 | 36% |
| Li–O | 2.044 | 1 | 0.0096 | 0.0099 | 0.0118 | 0.0148 | 0.0200 | 0.0256 | 32% |
| Li–O | 2.057 | 1 | 0.0098 | 0.0102 | 0.0124 | 0.0156 | 0.0212 | 0.0273 | 30% |
| Li–S | 2.516 | 1 | 0.0092 | 0.0100 | 0.0128 | 0.0166 | 0.0230 | 0.0298 | 34% |
| Li–S | 2.545 | 1 | 0.0095 | 0.0103 | 0.0132 | 0.0172 | 0.0240 | 0.0311 | 31% |
| Na–O | 2.372 | 1 | 0.0064 | 0.0072 | 0.0098 | 0.0132 | 0.0187 | 0.0244 | 41% |
| Na–O | 2.400 | 1 | 0.0073 | 0.0087 | 0.0127 | 0.0174 | 0.0250 | 0.0328 | 37% |
| Na–O | 2.417 | 1 | 0.0074 | 0.0090 | 0.0132 | 0.0183 | 0.0263 | 0.0345 | 34% |
| Na–O | 2.447 | 1 | 0.0075 | 0.0093 | 0.0140 | 0.0195 | 0.0282 | 0.0370 | 26% |
| Na–O | 2.449 | 1 | 0.0070 | 0.0082 | 0.0118 | 0.0161 | 0.0230 | 0.0301 | 30% |
| Na–O | 2.469 | 1 | 0.0078 | 0.0097 | 0.0148 | 0.0206 | 0.0297 | 0.0391 | 24% |
| Na–O | 2.474 | 1 | 0.0070 | 0.0081 | 0.0116 | 0.0158 | 0.0226 | 0.0296 | 24% |
| Na–O | 2.514 | 1 | 0.0089 | 0.0123 | 0.0199 | 0.0283 | 0.0414 | 0.0546 | 15% |
| Na–O | 2.546 | 1 | 0.0083 | 0.0107 | 0.0167 | 0.0235 | 0.0341 | 0.0449 | 14% |
| Na–O | 2.580 | 1 | 0.0082 | 0.0109 | 0.0171 | 0.0240 | 0.0349 | 0.0460 | 10% |
| Na–O | 2.595 | 1 | 0.0086 | 0.0109 | 0.0168 | 0.0236 | 0.0342 | 0.0451 | 11% |
| Na–O | 2.650 | 1 | 0.0106 | 0.0166 | 0.0283 | 0.0408 | 0.0601 | 0.0796 | 2% |
| Cu–O | 1.940 | 1 | 0.0029 | 0.0031 | 0.0038 | 0.0046 | 0.0062 | 0.0078 | 72% |
| Cu–O | 1.973 | 1 | 0.0030 | 0.0031 | 0.0037 | 0.0045 | 0.0060 | 0.0076 | 70% |
| Cu–O | 1.979 | 1 | 0.0032 | 0.0035 | 0.0042 | 0.0053 | 0.0072 | 0.0092 | 69% |
| Cu–O | 1.984 | 1 | 0.0032 | 0.0035 | 0.0044 | 0.0056 | 0.0076 | 0.0097 | 68% |
| Cu–O | 2.027 | 1 | 0.0034 | 0.0037 | 0.0047 | 0.0059 | 0.0081 | 0.0105 | 61% |
| Cu–O | 2.038 | 1 | 0.0035 | 0.0039 | 0.0049 | 0.0063 | 0.0087 | 0.0112 | 59% |
| Ag–O | 2.246 | 1 | 0.0032 | 0.0036 | 0.0046 | 0.0059 | 0.0081 | 0.0105 | 66% |
| Ag–O | 2.390 | 1 | 0.0043 | 0.0057 | 0.0084 | 0.0116 | 0.0166 | 0.0218 | 47% |
| Ag–O | 2.516 | 1 | 0.0046 | 0.0068 | 0.0108 | 0.0151 | 0.0220 | 0.0289 | 18% |
| In–O | 2.055 | 1 | 0.0022 | 0.0023 | 0.0025 | 0.0029 | 0.0037 | 0.0046 | 77% |
| In–O | 2.057 | 1 | 0.0022 | 0.0023 | 0.0025 | 0.0029 | 0.0037 | 0.0047 | 77% |
| In–O | 2.063 | 1 | 0.0022 | 0.0023 | 0.0026 | 0.0030 | 0.0038 | 0.0047 | 75% |
| In–O | 2.077 | 1 | 0.0023 | 0.0024 | 0.0027 | 0.0031 | 0.0040 | 0.0050 | 74% |
| In–O | 2.084 | 1 | 0.0024 | 0.0025 | 0.0027 | 0.0032 | 0.0042 | 0.0052 | 73% |
| In–O | 2.118 | 1 | 0.0026 | 0.0027 | 0.0031 | 0.0037 | 0.0049 | 0.0061 | 71% |
| In–O | 2.171 | 1 | 0.0028 | 0.0030 | 0.0035 | 0.0044 | 0.0059 | 0.0075 | 67% |
| In–O | 2.176 | 1 | 0.0028 | 0.0030 | 0.0037 | 0.0045 | 0.0061 | 0.0078 | 66% |
| Sn–O | 2.007 | 1 | 0.0021 | 0.0021 | 0.0023 | 0.0026 | 0.0032 | 0.0039 | 74% |
| Sn–O | 2.009 | 1 | 0.0021 | 0.0021 | 0.0023 | 0.0025 | 0.0031 | 0.0039 | 75% |
| Sn–O | 2.010 | 1 | 0.0021 | 0.0021 | 0.0023 | 0.0026 | 0.0032 | 0.0039 | 75% |
| Sn–O | 2.011 | 1 | 0.0021 | 0.0021 | 0.0023 | 0.0026 | 0.0032 | 0.0039 | 75% |
| Sn–O | 2.011 | 1 | 0.0021 | 0.0022 | 0.0023 | 0.0026 | 0.0032 | 0.0039 | 73% |
| Sn–O | 2.015 | 1 | 0.0021 | 0.0022 | 0.0023 | 0.0026 | 0.0033 | 0.0040 | 74% |
| Sn–O | 2.015 | 1 | 0.0022 | 0.0022 | 0.0023 | 0.0026 | 0.0033 | 0.0040 | 75% |
| Sn–O | 2.016 | 1 | 0.0022 | 0.0022 | 0.0024 | 0.0027 | 0.0033 | 0.0041 | 75% |
| Sn–O | 2.016 | 1 | 0.0022 | 0.0022 | 0.0023 | 0.0026 | 0.0033 | 0.0040 | 75% |
| Sn–O | 2.018 | 1 | 0.0022 | 0.0022 | 0.0023 | 0.0027 | 0.0033 | 0.0041 | 75% |
| Sn–O | 2.023 | 1 | 0.0022 | 0.0022 | 0.0024 | 0.0027 | 0.0033 | 0.0041 | 74% |
| Sn–O | 2.034 | 1 | 0.0022 | 0.0023 | 0.0024 | 0.0028 | 0.0035 | 0.0043 | 72% |
| Sn–O | 2.035 | 1 | 0.0023 | 0.0023 | 0.0025 | 0.0029 | 0.0036 | 0.0044 | 74% |
| Sn–O | 2.040 | 1 | 0.0023 | 0.0023 | 0.0025 | 0.0028 | 0.0036 | 0.0044 | 74% |
| Sn–O | 2.040 | 1 | 0.0023 | 0.0023 | 0.0025 | 0.0029 | 0.0037 | 0.0045 | 74% |
| Sn–O | 2.042 | 1 | 0.0023 | 0.0023 | 0.0025 | 0.0029 | 0.0036 | 0.0045 | 74% |
| Sn–O | 2.042 | 1 | 0.0023 | 0.0023 | 0.0025 | 0.0029 | 0.0036 | 0.0045 | 71% |
| Sn–O | 2.043 | 1 | 0.0023 | 0.0023 | 0.0025 | 0.0029 | 0.0037 | 0.0046 | 70% |
| Sn–O | 2.047 | 1 | 0.0023 | 0.0023 | 0.0025 | 0.0029 | 0.0037 | 0.0046 | 71% |
| Sn–O | 2.048 | 1 | 0.0023 | 0.0023 | 0.0025 | 0.0029 | 0.0037 | 0.0046 | 70% |
| Sn–O | 2.054 | 1 | 0.0024 | 0.0024 | 0.0026 | 0.0030 | 0.0039 | 0.0048 | 69% |
| Sn–O | 2.056 | 1 | 0.0023 | 0.0024 | 0.0026 | 0.0030 | 0.0038 | 0.0048 | 70% |
| Sn–O | 2.057 | 1 | 0.0023 | 0.0024 | 0.0026 | 0.0030 | 0.0038 | 0.0047 | 70% |
| Sn–O | 2.066 | 1 | 0.0024 | 0.0024 | 0.0027 | 0.0031 | 0.0040 | 0.0050 | 69% |
| Sn–O | 2.072 | 1 | 0.0026 | 0.0027 | 0.0030 | 0.0035 | 0.0046 | 0.0057 | 70% |
| Sn–O | 2.073 | 1 | 0.0024 | 0.0025 | 0.0027 | 0.0032 | 0.0041 | 0.0051 | 71% |
| Sn–O | 2.076 | 1 | 0.0024 | 0.0025 | 0.0028 | 0.0032 | 0.0042 | 0.0052 | 69% |
| Sn–O | 2.079 | 1 | 0.0024 | 0.0025 | 0.0028 | 0.0033 | 0.0042 | 0.0052 | 70% |
| Sn–O | 2.079 | 1 | 0.0026 | 0.0026 | 0.0029 | 0.0034 | 0.0044 | 0.0056 | 67% |
| Sn–O | 2.081 | 1 | 0.0024 | 0.0025 | 0.0028 | 0.0033 | 0.0043 | 0.0053 | 69% |
| Sn–O | 2.083 | 1 | 0.0025 | 0.0025 | 0.0028 | 0.0033 | 0.0042 | 0.0053 | 67% |
| Sn–O | 2.085 | 1 | 0.0025 | 0.0026 | 0.0028 | 0.0033 | 0.0043 | 0.0054 | 66% |
| Sn–O | 2.087 | 1 | 0.0025 | 0.0025 | 0.0029 | 0.0034 | 0.0044 | 0.0055 | 66% |
| Sn–O | 2.090 | 1 | 0.0025 | 0.0026 | 0.0029 | 0.0034 | 0.0044 | 0.0055 | 68% |
| Sn–O | 2.093 | 1 | 0.0025 | 0.0026 | 0.0029 | 0.0035 | 0.0045 | 0.0057 | 66% |
| Sn–O | 2.094 | 1 | 0.0026 | 0.0026 | 0.0029 | 0.0034 | 0.0045 | 0.0056 | 65% |
| Sn–O | 2.097 | 1 | 0.0026 | 0.0027 | 0.0030 | 0.0036 | 0.0046 | 0.0058 | 68% |
| Sn–O | 2.097 | 1 | 0.0026 | 0.0026 | 0.0030 | 0.0036 | 0.0047 | 0.0059 | 69% |
| Sn–O | 2.097 | 1 | 0.0026 | 0.0026 | 0.0030 | 0.0035 | 0.0046 | 0.0058 | 65% |
| Sn–O | 2.097 | 1 | 0.0025 | 0.0026 | 0.0029 | 0.0035 | 0.0046 | 0.0057 | 65% |
| Sn–O | 2.106 | 1 | 0.0027 | 0.0027 | 0.0031 | 0.0037 | 0.0048 | 0.0061 | 68% |
| Sn–O | 2.112 | 1 | 0.0027 | 0.0028 | 0.0032 | 0.0038 | 0.0050 | 0.0064 | 65% |
| Sn–O | 2.116 | 1 | 0.0027 | 0.0028 | 0.0032 | 0.0039 | 0.0052 | 0.0065 | 65% |
| Sn–O | 2.118 | 1 | 0.0027 | 0.0028 | 0.0033 | 0.0039 | 0.0052 | 0.0066 | 64% |
| Sn–O | 2.119 | 1 | 0.0028 | 0.0029 | 0.0033 | 0.0040 | 0.0053 | 0.0067 | 64% |
| Sn–O | 2.120 | 1 | 0.0027 | 0.0027 | 0.0031 | 0.0038 | 0.0050 | 0.0063 | 65% |
| Sn–O | 2.158 | 1 | 0.0030 | 0.0031 | 0.0037 | 0.0045 | 0.0061 | 0.0078 | 58% |
| Sn–O | 2.187 | 1 | 0.0031 | 0.0033 | 0.0040 | 0.0050 | 0.0068 | 0.0087 | 54% |
| Na–S | 2.787 | 1 | 0.0062 | 0.0073 | 0.0108 | 0.0150 | 0.0217 | 0.0285 | 43% |
| Na–S | 2.821 | 1 | 0.0069 | 0.0085 | 0.0132 | 0.0185 | 0.0270 | 0.0356 | 45% |
| Na–S | 2.875 | 1 | 0.0069 | 0.0086 | 0.0134 | 0.0189 | 0.0276 | 0.0364 | 32% |
| Na–S | 2.925 | 1 | 0.0066 | 0.0083 | 0.0127 | 0.0179 | 0.0260 | 0.0343 | 25% |
| Na–S | 3.015 | 1 | 0.0073 | 0.0095 | 0.0152 | 0.0216 | 0.0316 | 0.0417 | 18% |
| Na–S | 3.034 | 1 | 0.0097 | 0.0147 | 0.0252 | 0.0366 | 0.0541 | 0.0718 | 20% |
| Na–S | 3.051 | 1 | 0.0105 | 0.0173 | 0.0305 | 0.0446 | 0.0661 | 0.0877 | 15% |
| Na–S | 3.055 | 1 | 0.0083 | 0.0115 | 0.0191 | 0.0275 | 0.0404 | 0.0535 | 20% |
| Na–S | 3.074 | 1 | 0.0084 | 0.0119 | 0.0198 | 0.0285 | 0.0419 | 0.0555 | 19% |
| Na–S | 3.093 | 1 | 0.0090 | 0.0137 | 0.0235 | 0.0341 | 0.0503 | 0.0667 | 13% |
| Na–S | 3.320 | 1 | 0.0102 | 0.0162 | 0.0283 | 0.0412 | 0.0609 | 0.0809 | 1% |
| Na–S | 3.372 | 1 | 0.0102 | 0.0163 | 0.0285 | 0.0415 | 0.0614 | 0.0815 | −1% |
| Cu–S | 2.221 | 1 | 0.0027 | 0.0031 | 0.0041 | 0.0055 | 0.0078 | 0.0101 | 74% |
| Cu–S | 2.254 | 1 | 0.0029 | 0.0032 | 0.0043 | 0.0057 | 0.0081 | 0.0105 | 77% |
| Cu–S | 2.361 | 1 | 0.0039 | 0.0048 | 0.0073 | 0.0102 | 0.0148 | 0.0194 | 60% |
| Cu–S | 2.371 | 1 | 0.0035 | 0.0041 | 0.0058 | 0.0080 | 0.0115 | 0.0151 | 62% |
| Cu–S | 2.380 | 1 | 0.0037 | 0.0044 | 0.0064 | 0.0089 | 0.0129 | 0.0169 | 58% |
| Ag–S | 2.529 | 1 | 0.0030 | 0.0035 | 0.0050 | 0.0069 | 0.0099 | 0.0130 | 68% |
| Ag–S | 2.548 | 1 | 0.0033 | 0.0038 | 0.0056 | 0.0077 | 0.0111 | 0.0146 | 68% |
| Ag–S | 2.550 | 1 | 0.0034 | 0.0039 | 0.0058 | 0.0080 | 0.0116 | 0.0153 | 63% |
| Ag–S | 2.900 | 1 | 0.0047 | 0.0072 | 0.0123 | 0.0179 | 0.0263 | 0.0349 | 26% |
| In–S | 2.436 | 1 | 0.0021 | 0.0022 | 0.0027 | 0.0034 | 0.0047 | 0.0061 | 77% |
| In–S | 2.437 | 1 | 0.0021 | 0.0022 | 0.0027 | 0.0034 | 0.0047 | 0.0061 | 77% |
| In–S | 2.608 | 1 | 0.0029 | 0.0033 | 0.0047 | 0.0064 | 0.0091 | 0.0119 | 66% |
| In–S | 2.621 | 1 | 0.0030 | 0.0034 | 0.0049 | 0.0067 | 0.0097 | 0.0127 | 66% |
| Cu–Ag | 2.442 | 1 | 0.0019 | 0.0022 | 0.0031 | 0.0042 | 0.0061 | 0.0080 | 73% |
| Cu–Ag | 2.467 | 1 | 0.0020 | 0.0023 | 0.0034 | 0.0047 | 0.0067 | 0.0088 | 74% |
| Cu–Ag | 2.647 | 1 | 0.0030 | 0.0043 | 0.0072 | 0.0104 | 0.0153 | 0.0203 | 59% |
| Cu–Ag | 2.651 | 1 | 0.0029 | 0.0038 | 0.0062 | 0.0089 | 0.0131 | 0.0174 | 60% |
| Cu–Ag | 2.680 | 1 | 0.0033 | 0.0050 | 0.0085 | 0.0124 | 0.0183 | 0.0242 | 52% |
| Cu–Ag | 2.731 | 1 | 0.0037 | 0.0059 | 0.0103 | 0.0151 | 0.0223 | 0.0296 | 58% |
| Cu–Ag | 2.744 | 1 | 0.0039 | 0.0064 | 0.0115 | 0.0168 | 0.0249 | 0.0331 | 56% |
| Cu–Ag | 2.779 | 1 | 0.0033 | 0.0051 | 0.0088 | 0.0128 | 0.0190 | 0.0252 | 37% |
| Cu–Ag | 2.792 | 1 | 0.0045 | 0.0082 | 0.0149 | 0.0220 | 0.0327 | 0.0435 | 44% |
| Cu–Ag | 2.872 | 1 | 0.0039 | 0.0066 | 0.0119 | 0.0174 | 0.0258 | 0.0343 | 30% |
| Cu–Ag | 2.926 | 1 | 0.0055 | 0.0125 | 0.0235 | 0.0348 | 0.0519 | 0.0691 | 4% |
| Cu–Ag | 3.039 | 1 | 0.0049 | 0.0098 | 0.0182 | 0.0269 | 0.0400 | 0.0533 | 16% |
| In–Ag | 2.707 | 1 | 0.0020 | 0.0026 | 0.0042 | 0.0060 | 0.0088 | 0.0117 | 65% |
| In–Ag | 2.730 | 1 | 0.0021 | 0.0028 | 0.0046 | 0.0066 | 0.0098 | 0.0129 | 68% |
| In–Ag | 2.800 | 1 | 0.0024 | 0.0037 | 0.0064 | 0.0094 | 0.0138 | 0.0184 | 52% |
| In–Ag | 2.815 | 1 | 0.0023 | 0.0035 | 0.0060 | 0.0086 | 0.0128 | 0.0169 | 57% |
| In–Ag | 2.994 | 1 | 0.0031 | 0.0058 | 0.0105 | 0.0155 | 0.0231 | 0.0307 | 40% |
| In–Ag | 3.068 | 1 | 0.0033 | 0.0065 | 0.0121 | 0.0178 | 0.0265 | 0.0352 | 35% |

Where a shell is narrow, a measurement sees its thermal σ² and the static variance of its lengths added together. By kind, and split at any gap of over 0.2 Å, these are:

| Pair | Contacts in the primitive cell | Mean length (Å) | Static variance (Å²) | Thermal σ² at 20 K (Å²) | At 300 K | Range of lengths (Å) | Range of σ² at 300 K |
| --- | --- | --- | --- | --- | --- | --- | --- |
| Li–O | 18 | 1.944 | 0.0028 | 0.0075 | 0.0099 | 1.885 to 2.057 | 0.0079 to 0.0156 |
| Li–S | 2 | 2.530 | 0.0002 | 0.0094 | 0.0169 | 2.516 to 2.545 | 0.0166 to 0.0172 |
| Na–O | 12 | 2.493 | 0.0067 | 0.0079 | 0.0218 | 2.372 to 2.650 | 0.0132 to 0.0408 |
| Cu–O | 6 | 1.990 | 0.0011 | 0.0032 | 0.0054 | 1.940 to 2.038 | 0.0045 to 0.0063 |
| Ag–O | 3 | 2.384 | 0.0122 | 0.0041 | 0.0109 | 2.246 to 2.516 | 0.0059 to 0.0151 |
| In–O | 8 | 2.100 | 0.0021 | 0.0024 | 0.0035 | 2.055 to 2.176 | 0.0029 to 0.0045 |
| Sn–O | 48 | 2.066 | 0.0017 | 0.0024 | 0.0032 | 2.007 to 2.187 | 0.0025 to 0.0050 |
| Na–S from 2.79 Å | 10 | 2.973 | 0.0113 | 0.0080 | 0.0263 | 2.787 to 3.093 | 0.0150 to 0.0446 |
| Na–S from 3.32 Å | 2 | 3.346 | 0.0007 | 0.0102 | 0.0413 | 3.320 to 3.372 | 0.0412 to 0.0415 |
| Cu–S | 5 | 2.317 | 0.0044 | 0.0033 | 0.0077 | 2.221 to 2.380 | 0.0055 to 0.0102 |
| Ag–S from 2.53 Å | 3 | 2.542 | 0.0001 | 0.0032 | 0.0076 | 2.529 to 2.550 | 0.0069 to 0.0080 |
| Ag–S from 2.90 Å | 1 | 2.900 | 0.0000 | 0.0047 | 0.0179 | 2.900 to 2.900 | 0.0179 to 0.0179 |
| In–S | 4 | 2.526 | 0.0079 | 0.0025 | 0.0050 | 2.436 to 2.621 | 0.0034 to 0.0067 |
| Cu–Ag | 12 | 2.731 | 0.0274 | 0.0036 | 0.0155 | 2.442 to 3.039 | 0.0042 to 0.0348 |
| In–Ag | 6 | 2.852 | 0.0178 | 0.0025 | 0.0107 | 2.707 to 3.068 | 0.0060 to 0.0178 |

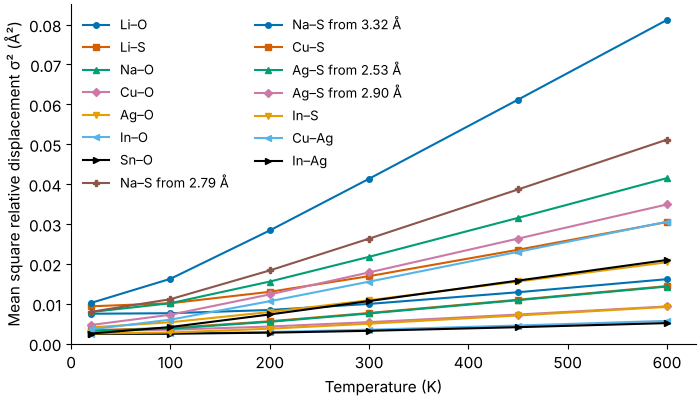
The mean σ² of each kind of near contact in S3. A stiff bond has a small value that rises slowly.

#### Pair distribution

Every pair within 13.5 Å adds a Gaussian of variance σ² at its distance. With ρᵢⱼ(r) the pairs of two elements per Å and per atom, each counted from both of its atoms, ρ the atoms per Å³ and w an element's weight, G(r) = Σ wᵢ·wⱼ·ρᵢⱼ(r)/(⟨w⟩²·r) − 4πr·ρ. Here ρ = 1/14.072. For X-rays w is taken as the atomic number, and for neutrons it is the natural element's scattering length in pymatgen's table. That length is negative for Li, whose pairs with the other elements give negative peaks. At 300 K, in 1/Å²:

| r (Å) | X-rays | neutrons |
| --- | --- | --- |
| 1.20 | −1.07 | −1.07 |
| 1.30 | −1.16 | −1.16 |
| 1.40 | −1.25 | −1.25 |
| 1.50 | −1.34 | −1.34 |
| 1.60 | −1.43 | −1.43 |
| 1.70 | −1.51 | −1.56 |
| 1.80 | −1.56 | −1.81 |
| 1.90 | −1.32 | −1.37 |
| 2.00 | 1.64 | 4.06 |
| 2.10 | 2.08 | 4.68 |
| 2.20 | −0.87 | −0.31 |
| 2.30 | −1.50 | −1.28 |
| 2.40 | −0.85 | −0.90 |
| 2.50 | −0.26 | −0.54 |
| 2.60 | 0.30 | −0.21 |
| 2.70 | 0.85 | 0.51 |
| 2.80 | 0.49 | 0.66 |
| 2.90 | −0.05 | 1.70 |
| 3.00 | 0.56 | 2.44 |
| 3.10 | 3.93 | 1.99 |
| 3.20 | 0.15 | −0.54 |
| 3.30 | −0.79 | −0.99 |
| 3.40 | −0.26 | −0.89 |
| 3.50 | 0.75 | −0.76 |
| 3.60 | 2.41 | −0.21 |
| 3.70 | 2.17 | 0.55 |
| 3.80 | 1.15 | 1.09 |
| 3.90 | 0.07 | 0.41 |
| 4.00 | −1.31 | −0.75 |
| 4.10 | −1.81 | −1.00 |
| 4.20 | −1.93 | −1.25 |
| 4.30 | −2.12 | −1.46 |
| 4.40 | −2.25 | −1.45 |
| 4.50 | −2.11 | −1.46 |
| 4.60 | −1.67 | −1.22 |
| 4.70 | −0.78 | −0.23 |
| 4.80 | 0.01 | 0.51 |
| 4.90 | 0.43 | 0.61 |
| 5.00 | 0.43 | 0.44 |
| 5.10 | 0.17 | 0.31 |
| 5.20 | 0.69 | 1.05 |
| 5.30 | 3.71 | 2.82 |
| 5.40 | 4.64 | 2.95 |
| 5.50 | 1.09 | 0.80 |
| 5.60 | −0.43 | −0.59 |
| 5.70 | −0.87 | −1.18 |
| 5.80 | −1.08 | −1.23 |
| 5.90 | −1.16 | −1.00 |
| 6.00 | −1.34 | −1.04 |
| 6.10 | −0.92 | −1.10 |
| 6.20 | 0.27 | −0.40 |
| 6.30 | 0.13 | 0.53 |
| 6.40 | 0.63 | 1.34 |
| 6.50 | 1.21 | 1.79 |
| 6.60 | 0.55 | 1.32 |
| 6.70 | −0.69 | −0.18 |
| 6.80 | −1.15 | −1.02 |
| 6.90 | −0.78 | −1.08 |
| 7.00 | −0.04 | −0.82 |
| 7.10 | 0.49 | −0.25 |
| 7.20 | 0.12 | −0.16 |
| 7.30 | −0.75 | −1.04 |
| 7.40 | −1.48 | −1.94 |
| 7.50 | −2.05 | −2.25 |
| 7.60 | −2.24 | −2.00 |
| 7.70 | −1.91 | −1.36 |
| 7.80 | −1.11 | −0.10 |
| 7.90 | −0.45 | 1.39 |
| 8.00 | −0.37 | 1.99 |

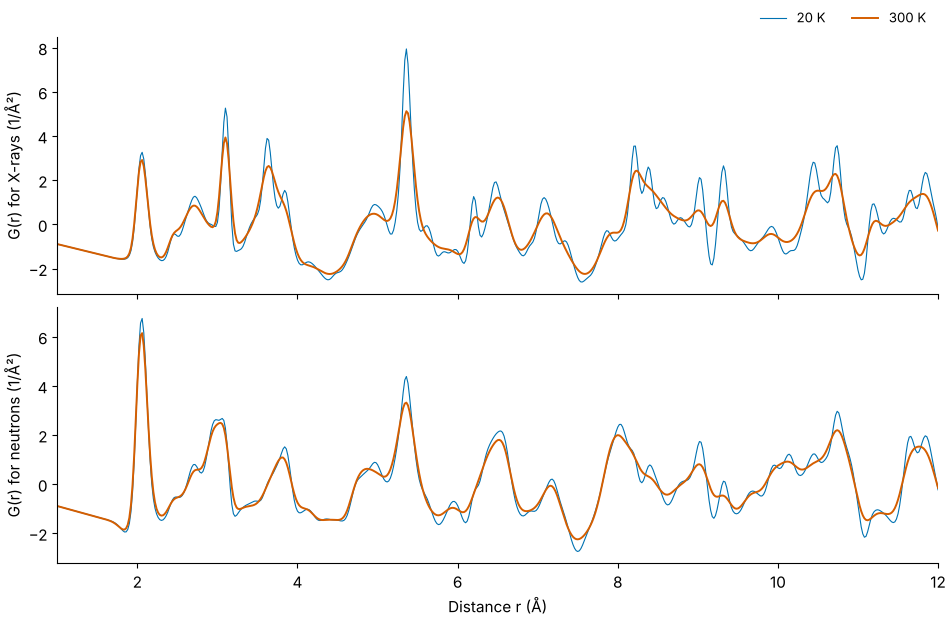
The reduced pair distribution function of S3 at 20 and 300 K, weighted for X-rays and for neutrons. The peaks' widths come from harmonic vibration alone, with no instrument's blur.

#### Kinetic energies and isotopes

An atom's kinetic energy K is half of its share of every mode's energy, and its mean force constant is its mass times its mean square angular frequency. K exceeds the classical 3kT/2 by an amount that, when hot, goes as the force constant over the mass, so among one element's sites the stiffest draws the heavy isotopes most. Modes too soft to count elsewhere are given their classical energy here. For a nominal isotope one unit heavier than the element's mean mass m, whether or not it has one, ln β = (K/kT − 3/2)/(m + 1), to first order in the mass. For the first site below at 300 K that is (50.481/25.852 − 1.5)/(6.94 + 1) = 57.01×10⁻³. Between two phases at equilibrium the difference of their 1000 ln β is the vibrational part of the fractionation, per thousand. In the heaviest elements the nucleus's size matters more.

| Element | Atoms | Nearest neighbour (Å) | K at 20 K (meV) | K at 300 K | K at 600 K | Force constant (N/m) | 1000 ln β at 300 K | At 600 K |
| --- | --- | --- | --- | --- | --- | --- | --- | --- |
| Li | 1 | 1.889 | 36.253 | 50.481 | 83.769 | 70 | 57.01 | 15.13 |
| Li | 1 | 1.894 | 36.365 | 50.131 | 83.543 | 67 | 55.31 | 14.58 |
| Li | 1 | 1.885 | 38.079 | 51.370 | 84.256 | 75 | 61.34 | 16.32 |
| Li | 1 | 1.899 | 35.911 | 50.294 | 83.665 | 69 | 56.10 | 14.88 |
| Li | 1 | 1.908 | 36.052 | 49.892 | 83.404 | 66 | 54.14 | 14.24 |
| Li | 1 | 1.895 | 37.643 | 51.060 | 84.076 | 73 | 59.83 | 15.88 |
| O | 1 | 1.926 | 43.763 | 54.987 | 86.289 | 228 | 36.88 | 9.94 |
| O | 1 | 1.980 | 41.052 | 53.085 | 85.196 | 199 | 32.56 | 8.69 |
| O | 1 | 1.940 | 42.810 | 54.244 | 85.853 | 216 | 35.19 | 9.44 |
| O | 1 | 2.063 | 42.675 | 54.603 | 86.120 | 224 | 36.01 | 9.74 |
| O | 1 | 1.999 | 39.952 | 52.697 | 85.006 | 194 | 31.67 | 8.48 |
| O | 1 | 1.894 | 42.559 | 54.849 | 86.280 | 228 | 36.57 | 9.93 |
| O | 1 | 1.895 | 42.755 | 54.760 | 86.209 | 226 | 36.37 | 9.85 |
| O | 1 | 1.895 | 42.872 | 54.794 | 86.227 | 227 | 36.44 | 9.87 |
| O | 1 | 1.899 | 42.416 | 54.432 | 86.010 | 221 | 35.62 | 9.62 |
| O | 1 | 1.979 | 41.992 | 53.549 | 85.441 | 205 | 33.61 | 8.97 |
| O | 1 | 2.055 | 41.849 | 54.141 | 85.865 | 217 | 34.96 | 9.45 |
| O | 1 | 2.027 | 40.108 | 52.702 | 85.004 | 194 | 31.69 | 8.47 |
| O | 1 | 1.937 | 43.874 | 54.966 | 86.266 | 227 | 36.84 | 9.91 |
| O | 1 | 1.988 | 41.163 | 53.167 | 85.243 | 200 | 32.74 | 8.75 |
| O | 1 | 1.946 | 41.926 | 53.661 | 85.522 | 207 | 33.87 | 9.06 |
| O | 1 | 2.077 | 42.892 | 54.641 | 86.127 | 224 | 36.10 | 9.75 |
| O | 1 | 1.997 | 39.796 | 52.536 | 84.910 | 191 | 31.31 | 8.37 |
| O | 1 | 1.908 | 43.125 | 55.191 | 86.475 | 233 | 37.35 | 10.15 |
| O | 1 | 1.904 | 42.586 | 54.625 | 86.128 | 224 | 36.06 | 9.75 |
| O | 1 | 1.885 | 43.154 | 54.982 | 86.337 | 230 | 36.87 | 9.99 |
| O | 1 | 1.889 | 42.369 | 54.391 | 85.984 | 220 | 35.53 | 9.59 |
| O | 1 | 2.084 | 41.482 | 53.446 | 85.417 | 205 | 33.38 | 8.94 |
| O | 1 | 2.057 | 41.814 | 54.122 | 85.853 | 217 | 34.92 | 9.44 |
| O | 1 | 2.038 | 39.926 | 52.620 | 84.962 | 193 | 31.50 | 8.43 |
| Na | 1 | 2.372 | 13.447 | 40.528 | 78.442 | 32 | 2.82 | 0.71 |
| Na | 1 | 2.417 | 13.830 | 40.594 | 78.475 | 34 | 2.93 | 0.74 |
| Na | 1 | 2.449 | 15.377 | 40.986 | 78.674 | 41 | 3.56 | 0.90 |
| Na | 1 | 2.400 | 14.378 | 40.762 | 78.561 | 37 | 3.20 | 0.81 |
| S | 1 | 2.436 | 21.053 | 42.956 | 79.693 | 109 | 4.89 | 1.25 |
| S | 1 | 2.221 | 20.595 | 42.780 | 79.602 | 105 | 4.68 | 1.20 |
| S | 1 | 2.437 | 21.158 | 43.004 | 79.718 | 111 | 4.94 | 1.26 |
| S | 1 | 2.254 | 20.851 | 42.830 | 79.625 | 106 | 4.74 | 1.21 |
| Cu | 1 | 2.027 | 13.083 | 40.500 | 78.430 | 88 | 1.03 | 0.26 |
| Cu | 1 | 1.940 | 12.763 | 40.747 | 78.568 | 103 | 1.18 | 0.30 |
| Cu | 1 | 1.979 | 12.942 | 40.682 | 78.529 | 99 | 1.14 | 0.29 |
| Cu | 1 | 2.038 | 13.444 | 40.544 | 78.451 | 91 | 1.06 | 0.27 |
| Cu | 1 | 1.984 | 12.185 | 40.484 | 78.427 | 88 | 1.02 | 0.26 |
| Cu | 1 | 1.973 | 12.396 | 40.567 | 78.470 | 93 | 1.07 | 0.27 |
| Ag | 1 | 2.246 | 10.676 | 40.044 | 78.198 | 110 | 0.45 | 0.11 |
| Ag | 1 | 2.550 | 8.731 | 39.609 | 77.975 | 72 | 0.30 | 0.07 |
| Ag | 1 | 2.390 | 9.796 | 39.813 | 78.078 | 90 | 0.37 | 0.09 |
| Ag | 1 | 2.548 | 8.892 | 39.638 | 77.989 | 74 | 0.31 | 0.08 |
| In | 1 | 2.176 | 12.190 | 40.328 | 78.342 | 144 | 0.52 | 0.13 |
| In | 1 | 2.055 | 14.596 | 41.356 | 78.894 | 247 | 0.86 | 0.22 |
| In | 1 | 2.171 | 12.056 | 40.310 | 78.334 | 142 | 0.51 | 0.13 |
| In | 1 | 2.057 | 14.722 | 41.398 | 78.916 | 251 | 0.87 | 0.23 |
| Sn | 1 | 2.015 | 20.104 | 43.354 | 79.952 | 459 | 1.48 | 0.39 |
| Sn | 1 | 2.011 | 19.769 | 43.221 | 79.881 | 445 | 1.44 | 0.38 |
| Sn | 1 | 2.040 | 20.131 | 43.393 | 79.971 | 462 | 1.49 | 0.39 |
| Sn | 1 | 2.007 | 19.525 | 43.134 | 79.838 | 437 | 1.41 | 0.37 |
| Sn | 1 | 2.009 | 20.128 | 43.344 | 79.947 | 458 | 1.48 | 0.39 |
| Sn | 1 | 2.010 | 19.752 | 43.221 | 79.883 | 445 | 1.44 | 0.38 |
| Sn | 1 | 2.035 | 20.093 | 43.385 | 79.969 | 462 | 1.49 | 0.39 |
| Sn | 1 | 2.011 | 19.538 | 43.109 | 79.822 | 434 | 1.40 | 0.37 |

### Limits

As a test, six supercells were drawn from the harmonic phonons' own distribution of displacements, with zero-point motion. This is the rms force that the harmonic constants miss in them, as a share of the whole, at the first of 100, 300 and 600 K where it passes 40%. The test's supercell is smaller than the phonons', and has harmonic constants of its own. A large share need not shift an element's mean frequency much.

| T (K) | All atoms of S3 | Li | O | Na | S | Cu | Ag | In | Sn |
| --- | --- | --- | --- | --- | --- | --- | --- | --- | --- |
| 300 | 24% | 33% | 21% | 34% | 28% | 40% | 36% | 24% | 19% |

The motion is harmonic, so the peaks are symmetric. These values have no error bar of their own. For Cu in S3 40% of the rms force isn't harmonic at 300 K, so that element's motion is rough from there. No separate long-range electric term is added to the phonons, so the splitting of longitudinal from transverse optical modes is missing at Γ and rough near it. Neutrons are strongly absorbed by natural In, and that absorption is left out.

## Optical properties of Na2Li3In2Cu3Ag2Sn4S2O12 in polymorph S3

It is one ordered structure, in space group P1.

#### Set-up

The cell has 60 atoms, and these vectors in Å, which fix the axes x, y and z and all fractional coordinates: a₁ = (9.0077, -0.0237, -0.0156); a₂ = (-3.2786, 8.7736, 0.0013); a₃ = (-0.2398, -0.1167, 10.7333). The ground state is that of r²SCAN+rVV10 in VASP, at 600 eV on a 2×2×2 mesh, with 520 valence electrons.

```
       N       E                     dE             d eps       ncg     rms          rms(c)
DAV:   1    -0.715201450586E+03   -0.71520E+03   -0.17462E+01  9240   0.430E+01    0.123E+01
DAV:   2    -0.714012591062E+03    0.11889E+01   -0.83258E+00  8736   0.429E+01    0.683E+00
DAV:   3    -0.713796950537E+03    0.21564E+00   -0.29929E+00  9120   0.160E+01    0.315E+00
DAV:   4    -0.713789198270E+03    0.77523E-02   -0.97371E-01  9072   0.847E+00    0.210E+00
DAV:   5    -0.713813045225E+03   -0.23847E-01   -0.37483E-01  9128   0.434E+00    0.165E+00
DAV:   6    -0.713816417425E+03   -0.33722E-02   -0.97863E-02  9288   0.239E+00    0.143E+00
DAV:   7    -0.713817552364E+03   -0.11349E-02   -0.36408E-02  9160   0.182E+00    0.441E-01
DAV:   8    -0.713817904497E+03   -0.35213E-03   -0.19444E-02  8744   0.122E+00    0.276E-01
DAV:   9    -0.713818327742E+03   -0.42325E-03   -0.89616E-03  7816   0.540E-01    0.160E-01
DAV:  10    -0.713818793574E+03   -0.46583E-03   -0.48955E-03  7808   0.260E-01    0.137E-01
DAV:  11    -0.713818860125E+03   -0.66551E-04   -0.78313E-04  6312   0.113E-01    0.128E-01
DAV:  12    -0.713818839104E+03    0.21021E-04   -0.15419E-04  5160   0.108E-01    0.104E-01
DAV:  13    -0.713818781688E+03    0.57416E-04   -0.10865E-04  4944   0.172E-01    0.984E-02
DAV:  14    -0.713818779012E+03    0.26759E-05   -0.15554E-04  5584   0.124E-01
   1 F= -.71381878E+03 E0= -.71381878E+03  d E =-.917489E-44
```

Its density was then held while many empty bands were found on other meshes. ε₂ is the sum of the squared dipoles of all the vertical transitions at each energy, broadened by Gaussians of 0.1 eV, since tetrahedra need too much memory in so large a cell. This treats electrons and holes as independent, so it has no excitons, no local fields and no transitions that need a phonon. These are the optical run's main settings.

```
ENCUT = 600
NBANDS = 500
ISMEAR = 0
SIGMA = 0.1
METAGGA = R2SCAN
LUSE_VDW = True
BPARAM = 11.95
CPARAM = 0.0093
ICHARG = 11
LOPTICS = True
OMEGAMAX = 120
NEDOS = 12001
CSHIFT = 1e-06
```

#### Convergence

On the 2×2×1 mesh VASP's real part begins with the static tensor:

```
  frequency dependent      REAL DIELECTRIC FUNCTION (independent particle, no local field effects) density-density
     E(ev)        X           Y           Z
    0.000000    5.417176    6.509015   10.245235
```

On the 3×3×2 mesh VASP's real part begins with the static tensor:

```
  frequency dependent      REAL DIELECTRIC FUNCTION (independent particle, no local field effects) density-density
     E(ev)        X           Y           Z
    0.000000    5.354624    6.146381    8.454102
```

| Mesh | Distinct points | Bands | Complete to (eV) | Least direct gap (eV) | ε₁(0) along x | Along y | Along z | Mean |
| --- | --- | --- | --- | --- | --- | --- | --- | --- |
| 2×2×1 | 4 | 512 | 23.65 | 0.740 | 5.415 | 6.499 | 10.222 | 7.379 |
| 3×3×2 | 10 | 512 | 23.5 | 0.757 | 5.353 | 6.141 | 8.441 | 6.645 |

A run is complete up to its top band's lowest level, measured from the valence top. VASP rounds the number of bands up to suit its processors, so two meshes can have unlike numbers. The finer mesh is the one used from here on. As a check, the static limit was also summed directly from the dipoles at the mesh's points, as ε = 1 + (8π e²/V) Σ w r²/ΔE, where r² is the squared dipole as a mean over x, y and z, with e² = 14.400 eV Å, V = 847.38 Å³ and w each point's weight with its spins. That gives 6.647, against 6.652 from VASP. Up to 21 eV, where both runs are complete, this sum is 7.268 on the coarser mesh and 6.532 on the finer. The table shows how this sum and the oscillator strengths build up with the transitions' energy.

| Up to (eV) | ε₁(0) so far | Electrons' worth of strength |
| --- | --- | --- |
| 1 | 1.128 | 0.06 |
| 2 | 2.436 | 2.11 |
| 3 | 3.215 | 5.10 |
| 4 | 3.739 | 9.10 |
| 5 | 4.262 | 15.61 |
| 6 | 4.672 | 23.19 |
| 7 | 5.006 | 31.85 |
| 8 | 5.287 | 41.52 |
| 10 | 5.750 | 64.45 |
| 12 | 6.048 | 86.27 |
| 14 | 6.226 | 104.66 |
| 16 | 6.363 | 123.53 |
| 18 | 6.453 | 139.25 |
| 20 | 6.509 | 151.66 |
| 22 | 6.552 | 163.21 |
| 24 | 6.581 | 172.68 |
| 26 | 6.599 | 179.69 |
| 28 | 6.609 | 184.03 |
| 30 | 6.616 | 187.44 |
| all | 6.647 | 216.65 |

A complete set of bands would give about the cell's 520 electrons, so 303 are missing, all in transitions above 23.5 eV. One electron's strength at the energy ΔE adds (4π e² ħ²/mV)/ΔE² = 1.63 eV²/ΔE² to the static permittivity. So the permittivity here is too low, by at most 303 × 1.63/23.5² = 0.89, and by less as far as those transitions lie higher.

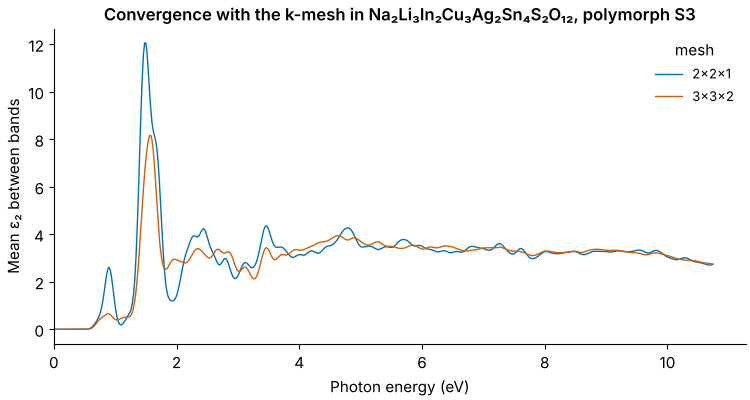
The mean ε₂ of transitions between bands on each k-mesh, as calculated, with no shift and no further smoothing.

#### The gap

The band edges were sought on the finer mesh and in a further run at the held density, at Γ and at the band edges' own points. These are VASP's levels in eV round the gap, where the edges and the least direct gap lie.

```
 k-point     2 :       0.0000    0.0000    0.0000
  band No.  band energies     occupation
    259       4.2945      2.00000
    260       4.7049      2.00000
    261       5.5962      0.00000
    262       6.1548      0.00000
 k-point     1 :       0.3333    0.0000    0.0000
  band No.  band energies     occupation
    259       4.2982      2.00000
    260       4.6503      2.00000
    261       5.4078      0.00000
    262       6.1407      0.00000
```

So r²SCAN+rVV10 has the valence top at Γ and the conduction bottom at (0.333, 0, 0), and its gap is 5.4078 − 4.7049 = 0.703 eV. The least direct gap is 0.757 eV, at (0.333, 0, 0).

A semilocal functional tends to make gaps too narrow, so the levels were calculated again in the hybrid HSE06. A gap needs fewer k-points than a spectrum does. It was run at 500 eV on a 2×2×1 mesh, with the band edges' own points added at no weight where the mesh lacks them. r²SCAN was run first with the same settings and no rVV10, to give the starting orbitals and a gap to compare with.

```
 k-point     1 :       0.0000    0.0000    0.0000
  band No.  band energies     occupation
    259       4.3106      2.00000
    260       4.7396      2.00000
    261       5.6450      0.00000
    262       6.1732      0.00000
 k-point     2 :       0.5000    0.0000    0.0000
  band No.  band energies     occupation
    259       4.3111      2.00000
    260       4.6665      2.00000
    261       5.4088      0.00000
    262       6.1596      0.00000
```

Its gap is 5.4088 − 4.7396 = 0.669 eV, and its least direct gap among these few points 0.742 eV. The hybrid then took these settings and cycles.

```
ENCUT = 500
NBANDS = 288
GGA = PE
LHFCALC = True
HFSCREEN = 0.20787
PRECFOCK = Fast
```

```
       N       E                     dE             d eps       ncg     rms          rms(c)
DAV:   1    -0.360604796291E+03   -0.36060E+03   -0.64327E+00  5040   0.225E+01    0.335E+00
DAV:   2    -0.360761506290E+03   -0.15671E+00   -0.32173E+00  5040   0.136E+01    0.435E+00
DAV:   3    -0.360808868575E+03   -0.47362E-01   -0.50402E-01  5344   0.409E+00    0.378E+00
DAV:   4    -0.360808771800E+03    0.96775E-04   -0.11364E-01  4352   0.210E+00    0.230E+00
DAV:   5    -0.360807512098E+03    0.12597E-02   -0.27584E-02  4192   0.108E+00    0.189E+00
DAV:   6    -0.360807446974E+03    0.65124E-04   -0.16780E-02  4064   0.738E-01    0.124E+00
DAV:   7    -0.360806864076E+03    0.58290E-03   -0.22111E-03  2064   0.487E-01
   1 F= -.36080686E+03 E0= -.36080686E+03  d E =-.177363E-20
```

These are its levels at every point that was run.

```
 k-point     1 :       0.0000    0.0000    0.0000
  band No.  band energies     occupation
    259       3.8174      2.00000
    260       4.4176      2.00000
    261       5.8216      0.00000
    262       6.3240      0.00000
 k-point     2 :       0.5000    0.0000    0.0000
  band No.  band energies     occupation
    259       3.8220      2.00000
    260       4.3381      2.00000
    261       5.5615      0.00000
    262       6.3155      0.00000
 k-point     3 :       0.0000    0.5000    0.0000
  band No.  band energies     occupation
    259       3.6036      2.00000
    260       4.2268      2.00000
    261       6.0487      0.00000
    262       6.3682      0.00000
 k-point     4 :       0.5000    0.5000    0.0000
  band No.  band energies     occupation
    259       3.6272      2.00000
    260       4.2580      2.00000
    261       5.9512      0.00000
    262       6.3328      0.00000
 k-point     5 :       0.3333    0.0000    0.0000
  band No.  band energies     occupation
    259       3.8223      2.00000
    260       4.3574      2.00000
    261       5.6048      0.00000
    262       6.3129      0.00000
```

The valence top lies at Γ and the conduction bottom at (0.5, 0, 0), so the gap is 5.5615 − 4.4176 = 1.144 eV. Among these points the least direct gap is 1.223 eV, at (0.5, 0, 0). At the same settings the hybrid thus changes the gap by +0.475 eV. Those settings, with no rVV10, a lower cutoff and fewer points, take the gap from r²SCAN+rVV10's 0.703 to 0.669 eV, which no error bar here covers. Against the gap of the spectrum's own bands, HSE06's lies 1.1439 − 0.7029 = 0.4410 eV higher. Moving all their empty levels up by that puts their least direct gap at 0.757 + 0.441 = 1.20 eV.

For an error bar both were run again on a 1×1×1 mesh. First r²SCAN, then HSE06:

```
 k-point     1 :       0.0000    0.0000    0.0000
  band No.  band energies     occupation
    259       4.3250      2.00000
    260       4.7478      2.00000
    261       5.6511      0.00000
    262       6.1850      0.00000
 k-point     2 :       0.3333    0.0000    0.0000
  band No.  band energies     occupation
    259       4.3284      2.00000
    260       4.6930      2.00000
    261       5.4565      0.00000
    262       6.1705      0.00000
```

```
 k-point     1 :       0.0000    0.0000    0.0000
  band No.  band energies     occupation
    259       3.8117      2.00000
    260       4.3978      2.00000
    261       5.8564      0.00000
    262       6.3459      0.00000
 k-point     2 :       0.3333    0.0000    0.0000
  band No.  band energies     occupation
    259       3.8245      2.00000
    260       4.3483      2.00000
    261       5.6073      0.00000
    262       6.3294      0.00000
```

Here the gaps are 5.4565 − 4.7478 = 0.709 eV and 5.6073 − 4.3978 = 1.210 eV, so the hybrid's change is +0.501 eV. HSE06's gaps on the two meshes differ by |1.1439 − 1.2095| = 0.0656 eV.

Heavy atoms' orbitals make up part of the band edges, so r²SCAN was also run with spinors and spin–orbit coupling, self-consistently on a 2×2×1 mesh with the band edges' own points added. These are the edges without the coupling, and then with it, where each level holds one electron.

```
 k-point     1 :       0.0000    0.0000    0.0000
  band No.  band energies     occupation
    259       4.3105      2.00000
    260       4.7395      2.00000
    261       5.6450      0.00000
    262       6.1731      0.00000
 k-point     2 :       0.5000    0.0000    0.0000
  band No.  band energies     occupation
    259       4.3110      2.00000
    260       4.6664      2.00000
    261       5.4088      0.00000
    262       6.1595      0.00000
```

```
 k-point     1 :       0.0000    0.0000    0.0000
  band No.  band energies     occupation
    517       4.3134      1.00000
    518       4.3134      1.00000
    519       4.7391      1.00000
    520       4.7391      1.00000
    521       5.6447      0.00000
    522       5.6447      0.00000
    523       6.1700      0.00000
    524       6.1700      0.00000
 k-point     2 :       0.5000    0.0000    0.0000
  band No.  band energies     occupation
    517       4.3137      1.00000
    518       4.3137      1.00000
    519       4.6666      1.00000
    520       4.6666      1.00000
    521       5.4084      0.00000
    522       5.4084      0.00000
    523       6.1569      0.00000
    524       6.1569      0.00000
```

The gap goes from 5.4088 − 4.7395 = 0.669 eV to 5.4084 − 4.7391 = 0.669 eV, a change of 0.000 eV. Added to HSE06's gap, that gives 1.14 eV. The spectrum below leaves the coupling out.

#### Which transitions are allowed

A transition's oscillator strength along an axis is f = ΔE |r|² / (ħ²/2m), with r the dipole between its two states, read from VASP's file WAVEDER. It is added up over degenerate levels, for one spin. ħ²/2m is 3.810 eV Å². Here and below, physical constants are CODATA's. V1 is the highest filled band and C1 the lowest empty one. Here a transition counts as allowed if f reaches 0.05 along some axis, as forbidden if it stays under 0.001, and as weak in between. These are the lowest at the points of the further run, among those from at most the 11 highest filled bands to at most the 7 lowest empty ones, with r²SCAN+rVV10's own energies.

At (0.333, 0, 0):

| ΔE (eV) | From | To | r² along x, y, z (Å²) | f along x | f along y | f along z | Kind |
| --- | --- | --- | --- | --- | --- | --- | --- |
| 0.758 | V1 (Cu d 43% and In p 12%) | C1 (O p 19%, O s 16%, In s 16%, Sn s 12% and Cu d 11%) | 0.0349, 0.6997, 0.5892 | 0.0069 | 0.1391 | 0.1171 | allowed |
| 1.110 | V2 (Cu d 53% and S p 13%) | C1 (O p 19%, O s 16%, In s 16%, Sn s 12% and Cu d 11%) | 0.0301, 0.0216, 0.0106 | 0.0088 | 0.0063 | 0.0031 | weak |
| 1.311 | V3 (Cu d 67%) | C1 (O p 19%, O s 16%, In s 16%, Sn s 12% and Cu d 11%) | 0.1029, 0.0199, 0.0399 | 0.0354 | 0.0068 | 0.0137 | weak |
| 1.424 | V4 (Cu d 71%) | C1 (O p 19%, O s 16%, In s 16%, Sn s 12% and Cu d 11%) | 0.0013, 0.0033, 0.0033 | 0.0005 | 0.0013 | 0.0012 | weak |
| 1.490 | V1 (Cu d 43% and In p 12%) | C2 (Cu p 19%, Cu d 14% and Ag d 10%) | 0.0532, 0.0390, 11.1007 | 0.0208 | 0.0153 | 4.3424 | allowed |
| 1.497 | V5 (Cu d 64%) | C1 (O p 19%, O s 16%, In s 16%, Sn s 12% and Cu d 11%) | 0.1752, 0.0398, 0.0237 | 0.0688 | 0.0156 | 0.0093 | allowed |
| 1.696 | V6 (Cu d 74%) | C1 (O p 19%, O s 16%, In s 16%, Sn s 12% and Cu d 11%) | 0.0599, 0.0380, 0.0567 | 0.0267 | 0.0169 | 0.0252 | weak |
| 1.760 | V1 (Cu d 43% and In p 12%) | C3 (In s 16%, Cu d 15%, O p 13% and In p 10%) | 0.0045, 0.0489, 0.0883 | 0.0021 | 0.0226 | 0.0408 | weak |
| 1.768 | V7 (Cu d 74%) | C1 (O p 19%, O s 16%, In s 16%, Sn s 12% and Cu d 11%) | 0.1157, 0.0528, 0.0466 | 0.0537 | 0.0245 | 0.0216 | allowed |
| 1.843 | V2 (Cu d 53% and S p 13%) | C2 (Cu p 19%, Cu d 14% and Ag d 10%) | 0.0467, 0.0012, 0.0340 | 0.0226 | 0.0006 | 0.0165 | weak |
| 1.858 | V8 (Cu d 77% and O p 11%) | C1 (O p 19%, O s 16%, In s 16%, Sn s 12% and Cu d 11%) | 0.0825, 0.0283, 0.0018 | 0.0402 | 0.0138 | 0.0009 | weak |
| 1.927 | V1 (Cu d 43% and In p 12%) | C4 (In s 22%, O p 19% and Cu d 10%) | 0.0054, 0.0674, 0.1307 | 0.0027 | 0.0341 | 0.0661 | allowed |

At Γ:

| ΔE (eV) | From | To | r² along x, y, z (Å²) | f along x | f along y | f along z | Kind |
| --- | --- | --- | --- | --- | --- | --- | --- |
| 0.891 | V1 (Cu d 41%, In p 12% and O p 11%) | C1 (In s 27%, O s 17%, O p 17% and Sn s 13%) | 0.0459, 2.1973, 1.8566 | 0.0107 | 0.5140 | 0.4343 | allowed |
| 1.302 | V2 (Cu d 53% and S p 13%) | C1 (In s 27%, O s 17%, O p 17% and Sn s 13%) | 0.0015, 0.0232, 0.0001 | 0.0005 | 0.0079 | 0.0000 | weak |
| 1.450 | V1 (Cu d 41%, In p 12% and O p 11%) | C2 (Cu p 18% and Cu d 14%) | 0.0416, 0.0466, 10.2188 | 0.0158 | 0.0177 | 3.8888 | allowed |
| 1.479 | V3 (Cu d 68%) | C1 (In s 27%, O s 17%, O p 17% and Sn s 13%) | 0.0117, 0.0154, 0.1236 | 0.0046 | 0.0060 | 0.0480 | weak |
| 1.586 | V4 (Cu d 65% and S p 11%) | C1 (In s 27%, O s 17%, O p 17% and Sn s 13%) | 0.0109, 0.0036, 0.0010 | 0.0045 | 0.0015 | 0.0004 | weak |
| 1.710 | V1 (Cu d 41%, In p 12% and O p 11%) | C3 (O p 26%, Cu d 19% and In p 10%) | 0.0091, 0.0607, 0.8154 | 0.0041 | 0.0272 | 0.3660 | allowed |
| 1.710 | V5 (Cu d 65% and S p 10%) | C1 (In s 27%, O s 17%, O p 17% and Sn s 13%) | 0.1276, 0.0003, 0.1134 | 0.0573 | 0.0001 | 0.0509 | allowed |
| 1.772 | V1 (Cu d 41%, In p 12% and O p 11%) | C4 (In s 19%, O p 13% and Cu d 12%) | 0.0031, 0.1210, 0.0023 | 0.0014 | 0.0563 | 0.0011 | allowed |
| 1.860 | V2 (Cu d 53% and S p 13%) | C2 (Cu p 18% and Cu d 14%) | 0.0328, 0.0006, 0.0286 | 0.0160 | 0.0003 | 0.0140 | weak |
| 1.891 | V6 (Cu d 75%) | C1 (In s 27%, O s 17%, O p 17% and Sn s 13%) | 0.0380, 0.0112, 0.0190 | 0.0188 | 0.0055 | 0.0094 | weak |
| 1.975 | V7 (Cu d 75%) | C1 (In s 27%, O s 17%, O p 17% and Sn s 13%) | 0.0253, 0.0965, 0.1162 | 0.0131 | 0.0500 | 0.0602 | allowed |
| 2.038 | V3 (Cu d 68%) | C2 (Cu p 18% and Cu d 14%) | 0.0001, 0.0028, 0.1051 | 0.0001 | 0.0015 | 0.0562 | allowed |

The lowest transition, at (0.333, 0, 0), goes from Cu d 43% and In p 12% to O p 19%, O s 16%, In s 16%, Sn s 12% and Cu d 11%. It is allowed, with f = 0.139 along y.

#### The spectrum

These are rows of VASP's imaginary part, every 0.1 eV and then every 0.5, on the 3×3×2 mesh, from just under the gap, before any shift.

```
  frequency dependent IMAGINARY DIELECTRIC FUNCTION (independent particle, no local field effects) density-density
     E(ev)      X         Y         Z
    0.500000    0.000039    0.000784    0.000661
    0.600000    0.002461    0.049592    0.041776
    0.700000    0.021521    0.446492    0.376180
    0.800000    0.033241    0.892818    0.753388
    0.900000    0.053139    0.999634    0.857992
    1.000000    0.310101    0.356561    0.445704
    1.100000    0.540051    0.272667    0.554178
    1.200000    0.391589    0.454111    0.701100
    1.300000    0.274653    0.228621    2.185647
    1.400000    0.384324    0.167511   10.378043
    1.500000    0.732330    0.431260   20.578535
    1.600000    1.004969    0.782780   21.687820
    1.700000    1.033201    0.900615   11.345680
    1.800000    1.032747    1.163328    5.497179
    1.900000    1.115066    1.769191    5.576805
    2.000000    1.209060    2.720902    4.644347
    2.100000    1.219265    3.625631    3.661574
    2.200000    1.233653    3.783371    3.813204
    2.300000    1.207226    4.904762    3.956998
    2.400000    1.328625    5.062753    3.317213
    2.500000    1.581378    4.786467    2.874043
    2.600000    1.984233    4.943816    2.692593
    2.700000    2.323978    5.294341    2.357739
    2.800000    2.575035    4.794402    2.279829
    2.900000    2.827036    4.350259    2.017156
    3.000000    2.719489    2.985074    1.660785
    3.100000    2.976191    2.897606    1.978478
    3.200000    2.704833    2.391596    1.903856
    3.300000    2.567070    2.183386    1.910949
    3.400000    2.927643    3.773683    2.552603
    3.500000    2.799280    4.575498    2.588180
    3.600000    2.859733    3.414508    2.518061
    3.700000    3.480345    3.169278    2.744870
    3.800000    3.454377    3.191853    2.727690
    3.900000    3.664036    3.281524    2.985482
    4.000000    3.570719    3.388180    3.053078
    4.100000    3.720053    3.464840    3.005271
    4.200000    3.949072    3.428503    3.104566
    4.300000    4.039873    3.384841    3.455208
    4.400000    4.019124    3.657614    3.381645
    4.500000    3.993540    4.048651    3.351355
    4.600000    3.940366    4.359100    3.416936
    4.700000    4.120409    4.271530    3.201690
    4.800000    4.096507    4.255582    2.973238
    4.900000    4.014952    4.279807    3.218831
    5.000000    3.965215    3.974090    3.130819
    5.100000    3.813528    3.683568    3.164902
    5.200000    3.768507    3.863739    3.190552
    5.300000    3.918183    3.971677    3.156404
    5.400000    3.831039    3.634968    3.093484
    5.500000    3.912652    3.387404    3.156511
    5.600000    4.133276    3.090819    3.071605
    5.700000    4.059980    3.188169    2.967657
    5.800000    4.057570    3.407105    3.059168
    5.900000    4.081344    3.346726    3.099971
    6.000000    3.897786    3.197052    3.053119
    6.100000    3.844741    3.323315    3.141949
    6.200000    3.761664    3.292066    3.255194
    6.300000    3.770726    3.209124    3.407016
    6.400000    3.883852    3.262282    3.399040
    6.500000    3.956814    3.239638    3.186429
    6.600000    3.880643    3.192703    3.027833
    6.700000    3.646424    3.254136    3.012068
    6.800000    3.466226    3.461466    3.056714
    6.900000    3.464515    3.465204    3.154045
    7.000000    3.537198    3.486817    3.243611
    7.100000    3.617179    3.386580    3.286298
    7.200000    3.738522    3.310585    3.267565
    7.300000    3.778104    3.339707    3.206052
    7.400000    3.655105    3.369919    3.014657
    7.500000    3.629541    3.378478    2.864739
    7.600000    3.635690    3.277314    2.900243
    7.700000    3.476924    3.229680    2.837522
    7.800000    3.369160    3.124961    2.781497
    7.900000    3.381620    3.162653    2.997803
    8.000000    3.500986    3.196254    3.169749
    8.100000    3.506728    3.142072    3.163335
    8.200000    3.409466    3.167475    3.096159
    8.300000    3.363866    3.156805    3.179705
    8.400000    3.374783    3.157041    3.217402
    8.500000    3.373726    3.244656    3.214302
    8.600000    3.326735    3.259941    3.149669
    8.700000    3.414897    3.324436    3.198100
    8.800000    3.423798    3.372036    3.276936
    8.900000    3.298482    3.356327    3.423119
    9.000000    3.182199    3.448770    3.343002
    9.100000    3.107205    3.579576    3.266722
    9.200000    3.083438    3.523639    3.330571
    9.300000    3.135230    3.386213    3.326535
    9.400000    3.069929    3.352097    3.297139
    9.500000    2.920414    3.349878    3.366565
    9.600000    2.740834    3.342724    3.386661
    9.700000    2.720737    3.413103    3.345653
    9.800000    2.816551    3.437985    3.395947
    9.900000    2.875612    3.347735    3.291787
   10.000000    2.847310    3.259432    3.221693
   10.100000    2.731914    3.048566    3.275301
   10.200000    2.713865    2.940627    3.171790
   10.300000    2.701851    3.007158    3.024147
   10.400000    2.769348    3.026040    2.909502
   10.500000    2.840303    2.885150    2.834193
   10.600000    2.862669    2.770116    2.750308
   10.700000    2.829189    2.720149    2.748954
   11.000000    2.775612    2.502239    2.625367
   11.500000    2.119196    2.222316    2.241407
   12.000000    1.911891    1.974880    1.936006
   12.500000    1.861517    1.928930    1.855392
   13.000000    1.776539    1.786606    1.721756
   13.500000    1.788223    1.740863    1.741790
   14.000000    1.657711    1.740523    1.748671
   14.500000    1.627930    1.745465    1.818075
   15.000000    1.579633    1.641063    1.688938
   15.500000    1.369553    1.481728    1.608420
   16.000000    1.349915    1.425664    1.497876
   16.500000    1.282354    1.301527    1.326104
   17.000000    1.236716    1.161573    1.221334
   17.500000    1.068544    1.017438    1.061442
   18.000000    0.976639    0.936792    0.958450
   18.500000    0.875477    0.856649    0.844834
   19.000000    0.821185    0.862173    0.823060
   19.500000    0.761245    0.795470    0.798314
   20.000000    0.744359    0.787654    0.766073
   20.500000    0.713297    0.744006    0.746691
   21.000000    0.722301    0.685037    0.718404
   21.500000    0.708134    0.652256    0.650629
   22.000000    0.658918    0.620407    0.610935
   22.500000    0.608123    0.568598    0.550719
   23.000000    0.539407    0.521968    0.512995
   23.500000    0.486576    0.456323    0.467790
```

Every transition under 30 eV was moved up by the 0.441 eV that brings the gap to HSE06's, with its dipole kept, and ε₁ was found again. That takes the mean static permittivity from 6.65 to 5.98, with principal values from 4.83 to 7.36.

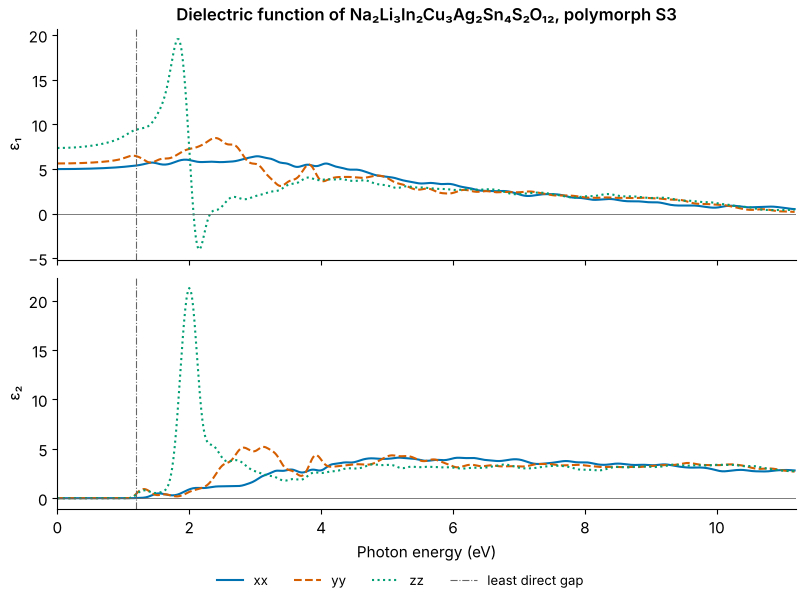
The real (top) and imaginary (bottom) diagonal parts of the dielectric tensor from independent transitions in r²SCAN+rVV10, moved up by 0.44 eV to HSE06's gap, smoothed by 0.05 eV.

The table gives the tensor that results, in the axes above, each value as a mean over 0.02 eV. The complex index is n + ik = √ε, the absorption coefficient is α = 4πk/λ, and the reflectance face on is |(√ε − 1)/(√ε + 1)|². In the table n, k and α are those of the mean of the tensor's diagonal, and R is the mean over its three principal polarisations.

| Energy (eV) | ε₁ xx | ε₁ yy | ε₁ zz | ε₁ xy | ε₁ xz | ε₁ yz | ε₂ xx | ε₂ yy | ε₂ zz | ε₂ xy | ε₂ xz | ε₂ yz | n | k | α (1/µm) | R (%) |
| --- | --- | --- | --- | --- | --- | --- | --- | --- | --- | --- | --- | --- | --- | --- | --- | --- |
| 0.0 | 4.98 | 5.61 | 7.34 | -0.32 | -0.21 | 0.02 | 0.00 | 0.00 | 0.00 | 0.00 | 0.00 | 0.00 | 2.445 | 0.000 | 0.00 | 17.4 |
| 0.2 | 4.99 | 5.62 | 7.38 | -0.32 | -0.21 | 0.02 | 0.00 | 0.00 | 0.00 | 0.00 | 0.00 | 0.00 | 2.449 | 0.000 | 0.00 | 17.5 |
| 0.3 | 5.00 | 5.64 | 7.42 | -0.33 | -0.21 | 0.02 | 0.00 | 0.00 | 0.00 | 0.00 | 0.00 | 0.00 | 2.453 | 0.000 | 0.00 | 17.5 |
| 0.4 | 5.01 | 5.66 | 7.49 | -0.33 | -0.21 | 0.02 | 0.00 | 0.00 | 0.00 | 0.00 | 0.00 | 0.00 | 2.461 | 0.000 | 0.00 | 17.6 |
| 0.5 | 5.03 | 5.70 | 7.57 | -0.33 | -0.22 | 0.01 | 0.00 | 0.00 | 0.00 | 0.00 | 0.00 | 0.00 | 2.470 | 0.000 | 0.00 | 17.7 |
| 0.6 | 5.05 | 5.74 | 7.69 | -0.34 | -0.23 | 0.01 | 0.00 | 0.00 | 0.00 | 0.00 | 0.00 | 0.00 | 2.482 | 0.000 | 0.00 | 17.9 |
| 0.7 | 5.08 | 5.80 | 7.83 | -0.34 | -0.24 | 0.00 | 0.00 | 0.00 | 0.00 | 0.00 | 0.00 | 0.00 | 2.498 | 0.000 | 0.00 | 18.1 |
| 0.8 | 5.12 | 5.88 | 8.02 | -0.35 | -0.25 | -0.02 | 0.00 | 0.00 | 0.00 | 0.00 | 0.00 | 0.00 | 2.518 | 0.000 | 0.00 | 18.4 |
| 0.9 | 5.17 | 5.99 | 8.26 | -0.36 | -0.26 | -0.05 | 0.00 | 0.00 | 0.00 | 0.00 | 0.00 | 0.00 | 2.544 | 0.000 | 0.00 | 18.7 |
| 1.0 | 5.22 | 6.17 | 8.61 | -0.38 | -0.28 | -0.12 | 0.00 | 0.00 | 0.00 | 0.00 | 0.00 | 0.00 | 2.582 | 0.000 | 0.00 | 19.2 |
| 1.1 | 5.30 | 6.48 | 9.12 | -0.40 | -0.32 | -0.28 | 0.00 | 0.00 | 0.00 | 0.00 | 0.00 | 0.00 | 2.639 | 0.000 | 0.00 | 19.9 |
| 1.2 | 5.38 | 6.46 | 9.42 | -0.42 | -0.28 | -0.28 | 0.03 | 0.71 | 0.60 | -0.06 | -0.05 | -0.44 | 2.663 | 0.084 | 1.03 | 20.2 |
| 1.3 | 5.50 | 6.12 | 9.58 | -0.37 | -0.30 | 0.02 | 0.03 | 1.00 | 0.85 | -0.12 | 0.08 | -0.84 | 2.661 | 0.118 | 1.56 | 20.3 |
| 1.4 | 5.72 | 5.59 | 9.78 | -0.22 | -0.52 | 0.74 | 0.17 | 0.70 | 0.66 | -0.03 | 0.05 | -0.60 | 2.654 | 0.096 | 1.37 | 20.0 |
| 1.5 | 5.66 | 5.93 | 10.87 | -0.33 | -0.56 | 0.60 | 0.52 | 0.25 | 0.48 | 0.18 | -0.16 | -0.09 | 2.737 | 0.076 | 1.15 | 20.9 |
| 1.6 | 5.45 | 6.19 | 12.30 | -0.52 | -0.45 | 0.49 | 0.45 | 0.42 | 0.65 | 0.15 | -0.19 | -0.15 | 2.826 | 0.090 | 1.45 | 21.7 |
| 1.7 | 5.54 | 6.14 | 15.29 | -0.60 | -0.59 | 0.56 | 0.29 | 0.33 | 1.16 | 0.06 | -0.05 | -0.13 | 3.000 | 0.099 | 1.71 | 23.1 |
| 1.8 | 5.82 | 6.50 | 19.99 | -0.63 | -0.99 | 0.70 | 0.29 | 0.14 | 5.86 | 0.01 | -0.19 | -0.16 | 3.297 | 0.318 | 5.81 | 25.8 |
| 1.9 | 6.05 | 6.97 | 18.58 | -0.72 | -1.38 | 1.26 | 0.58 | 0.28 | 16.68 | -0.05 | -0.89 | -0.09 | 3.360 | 0.870 | 16.75 | 28.3 |
| 2.0 | 6.02 | 7.26 | 7.57 | -0.72 | -0.71 | 1.48 | 0.91 | 0.67 | 22.82 | -0.30 | -2.28 | 1.57 | 2.971 | 1.369 | 27.75 | 30.0 |
| 2.1 | 5.81 | 7.37 | -4.49 | -0.34 | 1.37 | -0.90 | 1.07 | 0.85 | 16.56 | -0.26 | -1.78 | 1.54 | 2.202 | 1.399 | 29.77 | 32.2 |
| 2.2 | 5.76 | 7.68 | -3.43 | -0.49 | 1.13 | -0.44 | 1.01 | 1.06 | 6.79 | 0.23 | -0.13 | -0.32 | 1.974 | 0.748 | 16.68 | 30.1 |
| 2.3 | 5.81 | 8.21 | 0.14 | -1.03 | 0.47 | 0.44 | 1.08 | 1.40 | 5.35 | 0.14 | -0.09 | 0.17 | 2.249 | 0.580 | 13.53 | 24.3 |
| 2.4 | 5.79 | 8.55 | 0.32 | -1.22 | 0.39 | 0.09 | 1.20 | 2.39 | 5.26 | -0.20 | -0.03 | 0.38 | 2.301 | 0.641 | 15.59 | 24.3 |
| 2.5 | 5.75 | 8.14 | 0.74 | -1.23 | 0.12 | 0.28 | 1.19 | 3.44 | 3.95 | -0.62 | 0.01 | 0.01 | 2.295 | 0.623 | 15.79 | 22.2 |
| 2.6 | 5.81 | 7.63 | 1.75 | -1.05 | -0.06 | 0.80 | 1.23 | 3.53 | 3.66 | -0.74 | -0.19 | 0.31 | 2.330 | 0.602 | 15.86 | 20.6 |
| 2.7 | 5.85 | 7.79 | 1.91 | -1.08 | -0.02 | 1.05 | 1.22 | 4.37 | 3.91 | -0.99 | -0.44 | 0.92 | 2.372 | 0.668 | 18.27 | 21.2 |
| 2.8 | 6.07 | 6.68 | 1.58 | -0.78 | 0.21 | 0.51 | 1.25 | 5.25 | 3.67 | -1.28 | -0.60 | 1.99 | 2.306 | 0.735 | 20.86 | 20.5 |
| 2.9 | 6.24 | 5.66 | 1.64 | -0.47 | 0.53 | -0.68 | 1.49 | 4.94 | 3.03 | -1.20 | -0.55 | 2.06 | 2.238 | 0.704 | 20.70 | 19.6 |
| 3.0 | 6.43 | 5.62 | 1.98 | -0.63 | 0.68 | -1.49 | 1.74 | 4.62 | 2.72 | -1.11 | -0.31 | 1.52 | 2.263 | 0.668 | 20.31 | 20.1 |
| 3.1 | 6.35 | 5.17 | 2.10 | -0.46 | 0.81 | -1.85 | 2.26 | 5.33 | 2.50 | -1.60 | -0.13 | 0.71 | 2.257 | 0.745 | 23.40 | 20.6 |
| 3.2 | 6.20 | 4.12 | 2.41 | -0.10 | 0.89 | -1.83 | 2.42 | 4.98 | 2.25 | -1.54 | 0.34 | -0.08 | 2.187 | 0.735 | 23.85 | 19.5 |
| 3.3 | 5.98 | 3.49 | 2.49 | 0.18 | 0.31 | -1.20 | 2.83 | 4.70 | 2.22 | -1.73 | 0.73 | -0.71 | 2.136 | 0.760 | 25.43 | 18.4 |
| 3.4 | 5.63 | 2.89 | 2.70 | 0.71 | -0.04 | -0.72 | 2.73 | 3.48 | 1.77 | -1.45 | 0.34 | -0.49 | 2.040 | 0.652 | 22.46 | 16.3 |
| 3.5 | 5.62 | 3.68 | 3.30 | 0.83 | 0.02 | -0.73 | 2.89 | 2.81 | 1.82 | -1.16 | 0.28 | -0.56 | 2.132 | 0.588 | 20.87 | 16.3 |
| 3.6 | 5.19 | 3.74 | 3.32 | 1.02 | -0.16 | -0.38 | 2.88 | 2.69 | 2.00 | -0.72 | 0.14 | -0.63 | 2.107 | 0.599 | 21.84 | 16.2 |
| 3.7 | 5.28 | 4.47 | 3.67 | 0.63 | 0.03 | -0.41 | 2.53 | 2.08 | 1.77 | -0.27 | -0.12 | -0.32 | 2.171 | 0.489 | 18.33 | 15.6 |
| 3.8 | 5.55 | 5.75 | 4.15 | 0.05 | 0.33 | -0.65 | 2.78 | 2.92 | 2.30 | -0.54 | 0.06 | -0.68 | 2.340 | 0.570 | 21.95 | 18.3 |
| 3.9 | 5.25 | 4.86 | 3.79 | 0.49 | 0.13 | 0.02 | 2.94 | 4.66 | 2.69 | -1.29 | 0.45 | -1.07 | 2.280 | 0.752 | 29.72 | 19.8 |
| 4.0 | 5.45 | 3.44 | 3.73 | 1.22 | -0.21 | 0.46 | 2.71 | 3.87 | 2.50 | -0.72 | 0.27 | -0.39 | 2.167 | 0.698 | 28.30 | 18.8 |
| 4.1 | 5.67 | 3.81 | 3.88 | 0.89 | -0.20 | 0.12 | 3.27 | 3.16 | 2.68 | -0.21 | 0.13 | -0.08 | 2.218 | 0.684 | 28.44 | 18.2 |
| 4.2 | 5.25 | 4.05 | 3.77 | 0.71 | -0.26 | -0.02 | 3.48 | 3.20 | 2.72 | -0.27 | -0.03 | -0.20 | 2.205 | 0.710 | 30.23 | 18.2 |
| 4.3 | 5.18 | 4.10 | 3.91 | 0.76 | -0.12 | 0.06 | 3.57 | 3.28 | 2.86 | -0.29 | -0.18 | -0.19 | 2.220 | 0.729 | 31.77 | 18.7 |
| 4.4 | 4.91 | 4.11 | 3.72 | 0.89 | 0.04 | -0.01 | 3.64 | 3.34 | 3.07 | -0.05 | -0.20 | -0.20 | 2.197 | 0.762 | 34.00 | 18.7 |
| 4.5 | 4.93 | 4.07 | 3.63 | 0.60 | 0.21 | 0.16 | 3.60 | 3.43 | 2.99 | 0.23 | -0.12 | -0.28 | 2.190 | 0.763 | 34.79 | 18.6 |
| 4.6 | 4.87 | 3.99 | 3.71 | 0.31 | 0.27 | 0.27 | 3.87 | 3.45 | 3.03 | 0.08 | 0.07 | 0.06 | 2.193 | 0.787 | 36.68 | 18.8 |
| 4.7 | 4.62 | 4.03 | 3.74 | 0.36 | 0.22 | -0.06 | 4.02 | 3.36 | 3.33 | -0.12 | 0.30 | 0.16 | 2.189 | 0.815 | 38.84 | 19.1 |
| 4.8 | 4.33 | 4.25 | 3.36 | 0.46 | -0.13 | -0.14 | 4.05 | 3.51 | 3.45 | 0.00 | 0.42 | 0.04 | 2.168 | 0.846 | 41.17 | 19.4 |
| 4.9 | 4.20 | 4.25 | 3.24 | 0.25 | -0.27 | -0.26 | 3.96 | 3.87 | 3.34 | 0.08 | 0.12 | -0.05 | 2.155 | 0.864 | 42.89 | 19.4 |
| 5.0 | 4.11 | 4.03 | 3.17 | 0.12 | -0.16 | -0.18 | 3.99 | 4.26 | 3.38 | -0.17 | 0.12 | -0.30 | 2.142 | 0.905 | 45.84 | 19.8 |
| 5.1 | 4.04 | 3.52 | 2.89 | 0.36 | -0.34 | 0.10 | 4.05 | 4.37 | 3.37 | -0.38 | 0.07 | -0.22 | 2.090 | 0.940 | 48.59 | 19.9 |
| 5.2 | 3.78 | 3.32 | 2.88 | 0.62 | -0.24 | -0.01 | 4.13 | 4.20 | 3.00 | -0.21 | -0.14 | -0.04 | 2.044 | 0.924 | 48.68 | 19.3 |
| 5.3 | 3.63 | 3.09 | 3.12 | 0.58 | -0.18 | -0.02 | 4.04 | 4.31 | 3.12 | -0.04 | -0.10 | -0.15 | 2.040 | 0.938 | 50.36 | 19.5 |
| 5.4 | 3.48 | 2.72 | 2.90 | 0.57 | -0.19 | 0.02 | 4.01 | 4.13 | 3.21 | 0.06 | -0.22 | 0.00 | 1.985 | 0.953 | 52.13 | 19.2 |
| 5.5 | 3.34 | 2.64 | 2.94 | 0.46 | 0.02 | -0.19 | 3.88 | 3.78 | 3.11 | 0.15 | -0.24 | -0.01 | 1.954 | 0.919 | 51.24 | 18.4 |
| 5.6 | 3.41 | 2.85 | 2.88 | 0.41 | 0.01 | -0.20 | 3.74 | 3.74 | 3.20 | 0.13 | -0.08 | -0.21 | 1.966 | 0.906 | 51.40 | 18.2 |
| 5.7 | 3.43 | 2.63 | 2.80 | 0.41 | -0.04 | -0.10 | 3.88 | 4.00 | 3.16 | 0.14 | -0.18 | -0.27 | 1.959 | 0.939 | 54.27 | 18.7 |
| 5.8 | 3.28 | 2.28 | 2.75 | 0.36 | 0.13 | -0.04 | 3.88 | 3.74 | 3.11 | 0.24 | -0.16 | -0.28 | 1.910 | 0.937 | 55.06 | 18.3 |
| 5.9 | 3.33 | 2.25 | 2.76 | 0.22 | 0.12 | 0.03 | 3.84 | 3.50 | 3.14 | 0.18 | 0.03 | -0.32 | 1.903 | 0.918 | 54.88 | 17.9 |
| 6.0 | 3.29 | 2.26 | 2.64 | 0.26 | -0.02 | 0.14 | 4.05 | 3.19 | 3.12 | 0.06 | 0.08 | -0.24 | 1.889 | 0.914 | 55.59 | 17.7 |
| 6.1 | 3.02 | 2.60 | 2.64 | 0.40 | -0.13 | 0.10 | 4.11 | 3.10 | 3.00 | 0.11 | 0.00 | -0.18 | 1.888 | 0.901 | 55.72 | 17.4 |
| 6.2 | 2.92 | 2.67 | 2.75 | 0.33 | -0.13 | 0.09 | 4.04 | 3.34 | 3.01 | 0.29 | -0.13 | -0.18 | 1.900 | 0.912 | 57.32 | 17.7 |
| 6.3 | 2.77 | 2.46 | 2.69 | 0.19 | 0.01 | 0.10 | 4.10 | 3.42 | 3.11 | 0.23 | -0.22 | -0.20 | 1.879 | 0.942 | 60.18 | 18.1 |
| 6.4 | 2.55 | 2.42 | 2.65 | 0.28 | 0.14 | 0.18 | 3.97 | 3.22 | 3.06 | 0.17 | -0.12 | -0.21 | 1.844 | 0.927 | 60.14 | 17.6 |
| 6.5 | 2.55 | 2.55 | 2.73 | 0.28 | 0.13 | 0.23 | 3.86 | 3.27 | 3.09 | 0.34 | -0.01 | -0.12 | 1.857 | 0.916 | 60.37 | 17.5 |
| 6.6 | 2.48 | 2.40 | 2.70 | 0.10 | 0.05 | 0.18 | 3.80 | 3.36 | 3.22 | 0.36 | 0.07 | -0.08 | 1.846 | 0.937 | 62.71 | 17.8 |
| 6.7 | 2.52 | 2.38 | 2.62 | 0.04 | -0.03 | 0.20 | 3.75 | 3.20 | 3.35 | 0.28 | 0.02 | -0.05 | 1.838 | 0.934 | 63.44 | 17.6 |
| 6.8 | 2.53 | 2.43 | 2.37 | 0.00 | 0.01 | 0.16 | 3.83 | 3.25 | 3.44 | 0.23 | 0.02 | -0.03 | 1.833 | 0.956 | 65.91 | 18.0 |
| 6.9 | 2.39 | 2.38 | 2.16 | -0.01 | -0.10 | 0.19 | 3.95 | 3.25 | 3.27 | 0.18 | 0.08 | 0.00 | 1.802 | 0.968 | 67.69 | 18.0 |
| 7.0 | 2.15 | 2.37 | 2.16 | -0.03 | -0.17 | 0.14 | 3.94 | 3.22 | 3.07 | 0.14 | -0.09 | 0.03 | 1.774 | 0.960 | 68.14 | 17.6 |
| 7.1 | 1.95 | 2.45 | 2.26 | 0.00 | -0.03 | 0.10 | 3.74 | 3.20 | 3.01 | 0.07 | -0.15 | 0.04 | 1.762 | 0.941 | 67.74 | 17.3 |
| 7.2 | 1.98 | 2.49 | 2.32 | 0.08 | -0.01 | 0.06 | 3.51 | 3.39 | 3.03 | 0.03 | -0.09 | -0.02 | 1.771 | 0.934 | 68.18 | 17.2 |
| 7.3 | 2.12 | 2.30 | 2.36 | 0.15 | 0.01 | 0.16 | 3.45 | 3.47 | 3.10 | 0.14 | -0.09 | -0.07 | 1.774 | 0.942 | 69.68 | 17.3 |
| 7.4 | 2.17 | 2.21 | 2.30 | 0.04 | -0.02 | 0.22 | 3.52 | 3.47 | 3.23 | 0.18 | -0.06 | 0.07 | 1.774 | 0.959 | 71.94 | 17.6 |
| 7.5 | 2.18 | 2.05 | 2.20 | 0.00 | -0.05 | 0.09 | 3.57 | 3.46 | 3.26 | 0.12 | -0.13 | 0.13 | 1.758 | 0.976 | 74.18 | 17.8 |
| 7.6 | 2.14 | 2.01 | 2.05 | 0.05 | 0.05 | 0.06 | 3.68 | 3.31 | 3.30 | 0.06 | -0.19 | 0.06 | 1.742 | 0.985 | 75.84 | 17.9 |
| 7.7 | 1.98 | 2.04 | 1.91 | 0.09 | 0.13 | 0.07 | 3.79 | 3.33 | 3.24 | 0.12 | -0.11 | 0.05 | 1.726 | 1.000 | 78.03 | 18.1 |
| 7.8 | 1.78 | 2.00 | 1.77 | 0.07 | 0.13 | 0.08 | 3.71 | 3.35 | 3.10 | 0.14 | -0.02 | 0.07 | 1.689 | 1.002 | 79.19 | 17.9 |
| 7.9 | 1.77 | 1.92 | 1.82 | 0.06 | 0.05 | 0.06 | 3.61 | 3.39 | 2.89 | 0.16 | 0.04 | 0.10 | 1.675 | 0.985 | 78.83 | 17.5 |
| 8.0 | 1.69 | 1.79 | 1.94 | 0.05 | 0.00 | 0.01 | 3.65 | 3.32 | 2.89 | 0.16 | -0.01 | 0.13 | 1.667 | 0.986 | 79.94 | 17.5 |
| 8.1 | 1.53 | 1.77 | 1.93 | 0.02 | 0.01 | -0.07 | 3.56 | 3.25 | 2.88 | 0.20 | -0.02 | 0.09 | 1.645 | 0.981 | 80.55 | 17.3 |
| 8.2 | 1.54 | 1.75 | 2.01 | -0.04 | -0.01 | -0.09 | 3.40 | 3.17 | 2.80 | 0.17 | -0.01 | 0.00 | 1.636 | 0.954 | 79.32 | 16.8 |
| 8.3 | 1.61 | 1.81 | 2.19 | -0.02 | -0.04 | -0.03 | 3.37 | 3.14 | 2.88 | 0.17 | -0.05 | -0.05 | 1.661 | 0.943 | 79.31 | 16.7 |
| 8.4 | 1.64 | 1.79 | 2.16 | -0.07 | -0.01 | -0.01 | 3.45 | 3.19 | 3.12 | 0.20 | -0.12 | -0.04 | 1.676 | 0.971 | 82.64 | 17.3 |
| 8.5 | 1.52 | 1.74 | 1.99 | -0.15 | 0.09 | 0.02 | 3.52 | 3.15 | 3.19 | 0.17 | -0.10 | -0.07 | 1.654 | 0.994 | 85.64 | 17.7 |
| 8.6 | 1.39 | 1.78 | 1.90 | -0.16 | 0.07 | 0.05 | 3.46 | 3.15 | 3.11 | 0.05 | 0.00 | -0.07 | 1.634 | 0.991 | 86.42 | 17.6 |
| 8.7 | 1.37 | 1.73 | 1.95 | -0.09 | 0.01 | 0.11 | 3.37 | 3.18 | 3.13 | 0.04 | -0.01 | -0.08 | 1.631 | 0.989 | 87.22 | 17.5 |
| 8.8 | 1.38 | 1.74 | 1.87 | -0.10 | -0.01 | 0.14 | 3.36 | 3.13 | 3.21 | 0.04 | -0.02 | 0.02 | 1.628 | 0.993 | 88.59 | 17.6 |
| 8.9 | 1.31 | 1.78 | 1.79 | -0.09 | -0.04 | 0.06 | 3.40 | 3.21 | 3.23 | 0.02 | -0.07 | 0.02 | 1.626 | 1.009 | 91.00 | 17.9 |
| 9.0 | 1.24 | 1.71 | 1.72 | -0.08 | 0.01 | 0.12 | 3.33 | 3.26 | 3.16 | -0.03 | -0.12 | -0.03 | 1.606 | 1.011 | 92.25 | 17.9 |
| 9.1 | 1.28 | 1.70 | 1.77 | 0.01 | 0.07 | 0.19 | 3.35 | 3.29 | 3.16 | -0.01 | -0.10 | 0.04 | 1.615 | 1.012 | 93.34 | 17.9 |
| 9.2 | 1.13 | 1.63 | 1.78 | -0.02 | 0.10 | 0.18 | 3.45 | 3.36 | 3.24 | 0.06 | -0.04 | 0.17 | 1.611 | 1.040 | 96.96 | 18.5 |
| 9.3 | 0.96 | 1.54 | 1.72 | -0.03 | 0.06 | 0.03 | 3.36 | 3.36 | 3.37 | 0.06 | -0.01 | 0.23 | 1.589 | 1.059 | 99.80 | 18.9 |
| 9.4 | 0.89 | 1.57 | 1.49 | -0.08 | 0.03 | -0.07 | 3.22 | 3.39 | 3.41 | 0.09 | 0.00 | 0.14 | 1.566 | 1.067 | 101.64 | 19.0 |
| 9.5 | 0.89 | 1.47 | 1.43 | -0.11 | 0.00 | -0.05 | 3.14 | 3.55 | 3.27 | 0.04 | -0.04 | 0.04 | 1.552 | 1.070 | 103.01 | 19.0 |
| 9.6 | 0.90 | 1.23 | 1.44 | -0.10 | 0.03 | 0.04 | 3.08 | 3.58 | 3.31 | 0.05 | -0.04 | 0.03 | 1.537 | 1.082 | 105.29 | 19.2 |
| 9.7 | 0.89 | 1.08 | 1.34 | -0.17 | 0.01 | 0.05 | 3.12 | 3.43 | 3.34 | 0.03 | -0.04 | 0.12 | 1.513 | 1.090 | 107.15 | 19.4 |
| 9.8 | 0.77 | 1.08 | 1.27 | -0.16 | 0.02 | -0.01 | 3.10 | 3.36 | 3.30 | -0.06 | -0.05 | 0.13 | 1.492 | 1.089 | 108.20 | 19.4 |
| 9.9 | 0.67 | 1.05 | 1.27 | -0.13 | 0.03 | -0.03 | 3.00 | 3.35 | 3.32 | -0.10 | -0.07 | 0.13 | 1.478 | 1.090 | 109.40 | 19.5 |
| 10.0 | 0.64 | 0.99 | 1.16 | -0.08 | 0.06 | -0.07 | 2.81 | 3.34 | 3.40 | -0.13 | -0.04 | 0.10 | 1.457 | 1.092 | 110.68 | 19.5 |
| 10.1 | 0.80 | 0.97 | 1.04 | -0.04 | 0.00 | -0.05 | 2.69 | 3.37 | 3.35 | -0.11 | -0.02 | 0.08 | 1.451 | 1.082 | 110.74 | 19.1 |
| 10.2 | 0.89 | 0.83 | 0.97 | -0.03 | 0.00 | -0.07 | 2.79 | 3.44 | 3.38 | -0.12 | -0.11 | 0.09 | 1.453 | 1.102 | 113.89 | 19.6 |
| 10.3 | 0.85 | 0.65 | 0.79 | 0.00 | 0.08 | -0.09 | 2.85 | 3.39 | 3.35 | -0.11 | -0.12 | 0.09 | 1.423 | 1.124 | 117.31 | 20.2 |
| 10.4 | 0.74 | 0.51 | 0.75 | 0.01 | 0.12 | -0.12 | 2.88 | 3.31 | 3.22 | -0.09 | -0.09 | 0.07 | 1.391 | 1.127 | 118.75 | 20.3 |
| 10.5 | 0.68 | 0.39 | 0.71 | 0.01 | 0.13 | -0.14 | 2.77 | 3.13 | 3.27 | -0.10 | -0.03 | 0.05 | 1.361 | 1.122 | 119.40 | 20.3 |
| 10.6 | 0.72 | 0.44 | 0.52 | 0.03 | 0.11 | -0.16 | 2.72 | 2.97 | 3.24 | -0.13 | 0.01 | 0.00 | 1.340 | 1.110 | 119.29 | 20.1 |
| 10.7 | 0.73 | 0.50 | 0.41 | 0.09 | 0.06 | -0.13 | 2.71 | 2.98 | 3.08 | -0.11 | 0.02 | -0.06 | 1.327 | 1.101 | 119.39 | 19.9 |
| 10.8 | 0.78 | 0.42 | 0.39 | 0.12 | 0.05 | -0.08 | 2.72 | 3.03 | 2.95 | -0.08 | -0.04 | -0.05 | 1.318 | 1.099 | 120.30 | 19.9 |
| 10.9 | 0.75 | 0.27 | 0.39 | 0.14 | 0.11 | -0.09 | 2.83 | 2.95 | 2.87 | -0.02 | -0.03 | -0.05 | 1.302 | 1.107 | 122.30 | 20.3 |
| 11.0 | 0.66 | 0.23 | 0.38 | 0.10 | 0.11 | -0.07 | 2.85 | 2.81 | 2.79 | 0.03 | 0.02 | -0.06 | 1.278 | 1.101 | 122.71 | 20.3 |
| 11.1 | 0.54 | 0.22 | 0.41 | 0.07 | 0.08 | -0.06 | 2.86 | 2.74 | 2.74 | 0.01 | 0.06 | -0.06 | 1.264 | 1.099 | 123.68 | 20.3 |
| 11.5 | 0.24 | 0.24 | 0.22 | 0.01 | 0.05 | -0.01 | 2.74 | 2.51 | 2.60 | 0.02 | 0.06 | -0.04 | 1.196 | 1.094 | 127.49 | 20.5 |
| 12.0 | 0.05 | 0.16 | 0.17 | -0.01 | 0.01 | -0.02 | 2.07 | 2.20 | 2.20 | -0.03 | -0.01 | -0.05 | 1.069 | 1.009 | 122.68 | 19.3 |
| 12.5 | 0.26 | 0.20 | 0.28 | 0.01 | 0.06 | 0.01 | 1.92 | 1.94 | 1.95 | 0.05 | -0.07 | -0.07 | 1.048 | 0.923 | 116.96 | 16.9 |
| 13.0 | 0.29 | 0.33 | 0.33 | 0.00 | 0.06 | 0.00 | 1.84 | 1.93 | 1.84 | 0.06 | 0.05 | 0.00 | 1.053 | 0.888 | 117.07 | 15.9 |
| 13.5 | 0.35 | 0.36 | 0.37 | -0.06 | 0.05 | 0.04 | 1.79 | 1.81 | 1.72 | 0.06 | 0.01 | 0.00 | 1.042 | 0.851 | 116.47 | 14.8 |
| 14.0 | 0.25 | 0.34 | 0.51 | -0.07 | 0.10 | 0.00 | 1.76 | 1.75 | 1.78 | -0.01 | 0.07 | 0.05 | 1.041 | 0.846 | 120.05 | 14.8 |
| 14.5 | 0.28 | 0.31 | 0.39 | -0.11 | -0.01 | 0.02 | 1.64 | 1.73 | 1.72 | -0.06 | 0.11 | -0.02 | 1.013 | 0.837 | 123.01 | 14.8 |
| 15.0 | 0.29 | 0.18 | 0.30 | -0.01 | -0.06 | 0.00 | 1.66 | 1.72 | 1.79 | -0.08 | 0.10 | -0.02 | 0.999 | 0.861 | 130.95 | 15.6 |
| 15.5 | 0.10 | 0.15 | 0.22 | 0.03 | -0.05 | 0.04 | 1.55 | 1.64 | 1.70 | -0.10 | 0.02 | 0.02 | 0.946 | 0.860 | 135.15 | 16.4 |
| 16.0 | 0.17 | 0.13 | 0.18 | 0.06 | -0.04 | 0.01 | 1.38 | 1.49 | 1.63 | -0.03 | -0.02 | 0.04 | 0.914 | 0.821 | 133.16 | 15.7 |
| 16.5 | 0.11 | 0.02 | -0.03 | 0.02 | -0.03 | -0.02 | 1.31 | 1.39 | 1.48 | -0.05 | -0.01 | 0.00 | 0.844 | 0.824 | 137.88 | 17.2 |
| 17.0 | 0.14 | 0.04 | -0.02 | 0.07 | -0.01 | -0.02 | 1.26 | 1.30 | 1.31 | -0.04 | -0.02 | -0.01 | 0.820 | 0.787 | 135.65 | 16.6 |
| 17.5 | 0.07 | 0.00 | -0.04 | 0.05 | 0.02 | 0.01 | 1.22 | 1.16 | 1.22 | 0.02 | -0.02 | -0.05 | 0.778 | 0.770 | 136.50 | 17.1 |
| 18.0 | 0.06 | 0.00 | -0.03 | 0.03 | 0.03 | 0.02 | 1.06 | 0.99 | 1.05 | 0.03 | 0.01 | 0.00 | 0.723 | 0.716 | 130.57 | 17.0 |
| 18.5 | 0.06 | 0.09 | -0.01 | 0.01 | -0.01 | 0.04 | 0.96 | 0.93 | 0.93 | 0.03 | 0.01 | 0.02 | 0.703 | 0.668 | 125.32 | 16.0 |
| 19.0 | 0.12 | 0.14 | 0.10 | -0.01 | -0.03 | 0.01 | 0.87 | 0.85 | 0.84 | 0.01 | 0.02 | 0.02 | 0.700 | 0.609 | 117.22 | 14.1 |
| 19.5 | 0.18 | 0.16 | 0.14 | 0.02 | 0.00 | -0.01 | 0.82 | 0.85 | 0.81 | 0.01 | 0.00 | 0.04 | 0.709 | 0.583 | 115.29 | 13.0 |
| 20.0 | 0.23 | 0.19 | 0.19 | 0.00 | 0.02 | 0.01 | 0.77 | 0.79 | 0.80 | -0.01 | -0.03 | 0.02 | 0.712 | 0.552 | 111.94 | 12.0 |
| 20.5 | 0.24 | 0.17 | 0.20 | 0.01 | 0.00 | -0.01 | 0.74 | 0.78 | 0.77 | 0.00 | 0.01 | 0.01 | 0.707 | 0.541 | 112.50 | 11.8 |
| 21.0 | 0.26 | 0.16 | 0.17 | 0.01 | 0.02 | 0.00 | 0.72 | 0.73 | 0.74 | -0.01 | -0.02 | -0.02 | 0.692 | 0.528 | 112.33 | 11.9 |
| 21.5 | 0.24 | 0.18 | 0.18 | 0.02 | 0.00 | 0.01 | 0.71 | 0.68 | 0.71 | 0.01 | -0.01 | 0.00 | 0.683 | 0.514 | 111.95 | 11.8 |
| 22.0 | 0.22 | 0.20 | 0.16 | 0.03 | 0.01 | -0.01 | 0.70 | 0.65 | 0.64 | 0.00 | 0.01 | 0.01 | 0.666 | 0.499 | 111.26 | 12.0 |
| 22.5 | 0.21 | 0.21 | 0.17 | 0.01 | 0.00 | 0.00 | 0.66 | 0.62 | 0.60 | 0.02 | 0.00 | 0.01 | 0.653 | 0.481 | 109.61 | 11.9 |
| 23.0 | 0.19 | 0.19 | 0.18 | 0.02 | 0.00 | 0.00 | 0.59 | 0.56 | 0.54 | 0.01 | 0.00 | 0.01 | 0.626 | 0.450 | 104.95 | 12.1 |
| 23.5 | 0.20 | 0.21 | 0.19 | 0.00 | 0.00 | -0.01 | 0.54 | 0.52 | 0.50 | 0.02 | 0.01 | 0.00 | 0.616 | 0.423 | 100.63 | 11.7 |

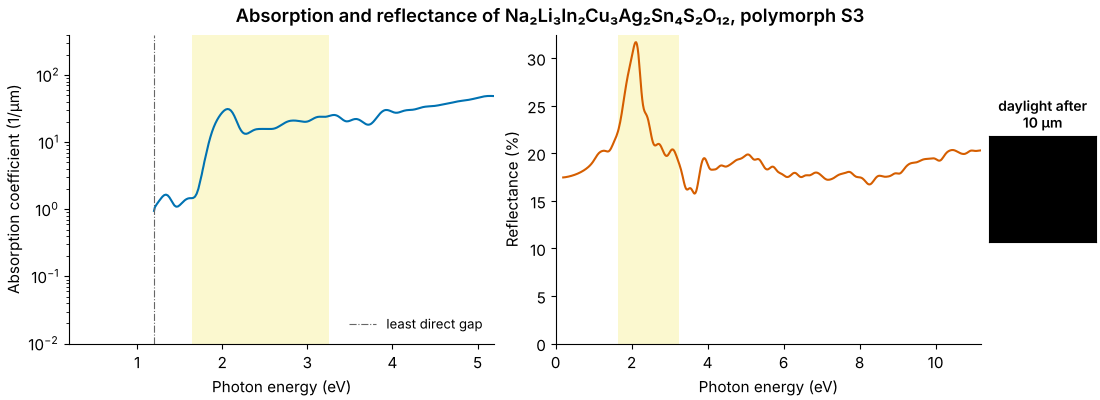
The absorption coefficient of the mean permittivity (left), and the reflectance face on as a mean over polarisations, smoothed by 0.05 eV (middle), moved up by 0.44 eV to HSE06's gap. Yellow marks the visible range. The square is the colour of daylight after 10 µm of the crystal, with no loss to reflection.

Daylight that has passed 10 µm of the crystal has the CIELAB coordinates L* 0, a* 0, b* 0, which is black. With no shift it has L* 0, a* 0, b* 0, which is black. Daylight and the eye are the CIE's standards, D65 and the observer of 1931.

These are the most prominent peaks of the mean ε₂ between bands below 11 eV, after smoothing by 0.1 eV. The shares are those of the transitions within 0.25 eV of each, by the shells on which they start and end.

| Energy (eV) | ε₂ | Largest shares |
| --- | --- | --- |
| 2.00 | 6.44 | many pairs of shells |
| 5.08 | 3.86 | Cu d → O p 9% |

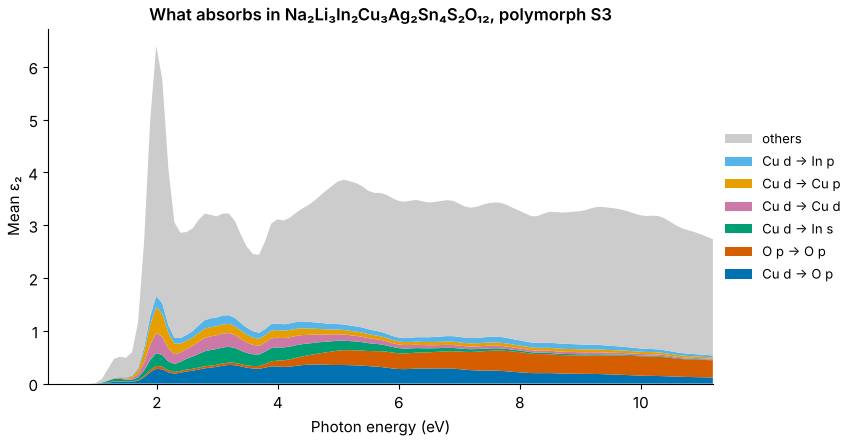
The mean ε₂, moved up by 0.44 eV to HSE06's gap, smoothed by 0.1 eV and split by the shells on which its transitions start and end. The shares are those at the coarser mesh's points, by the states' weights in the atoms' spheres.

#### Energy loss and films

A fast electron loses energy in proportion to −Im(1/ε), which peaks at a plasmon, where ε₁ passes through zero. A peak at which ε₁ stays far from zero comes from transitions between bands, and the main plasmon can lie above the range shown. Local fields, which are left out, move such peaks, and transitions above 30 eV count here only by their static part. The curve is highest near the end of its range, and isn't reliable there, since local fields can damp such a rise strongly and the calculated bands are running out.

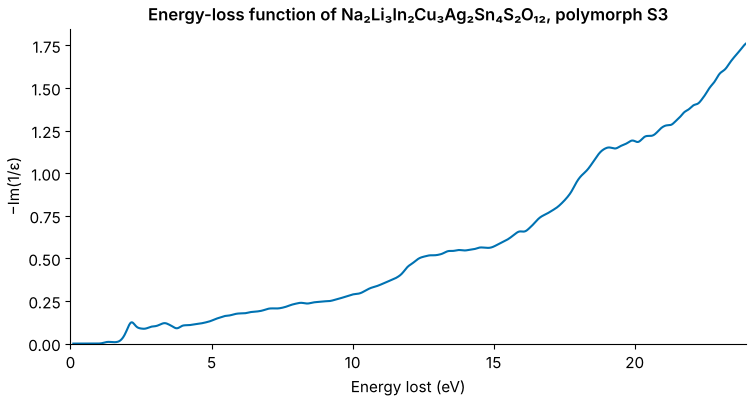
The loss function of the mean permittivity, as fast electrons would see it at small angles, moved up by 0.44 eV to HSE06's gap, smoothed by 0.1 eV.

A free-standing film of thickness d passes the share |(1 − r²) e^(iδ) / (1 − r² e^(2iδ))|² of the light, with r = (√ε − 1)/(√ε + 1) and δ = 2π √ε d/λ. The table gives it in %, for the mean permittivity.

| Wavelength (nm) | 50 nm | 200 nm | 1000 nm |
| --- | --- | --- | --- |
| 193 | 4.3 | 0.0 | 0.0 |
| 248 | 8.0 | 0.0 | 0.0 |
| 355 | 25.9 | 1.2 | 0.0 |
| 405 | 22.2 | 0.9 | 0.0 |
| 486 | 27.9 | 3.1 | 0.0 |
| 589 | 15.2 | 0.2 | 0.0 |
| 656 | 17.5 | 2.3 | 0.0 |
| 1064 | 60.5 | 100.0 | 100.0 |
| 1550 | 78.9 | 52.8 | 64.2 |
| 2500 | 91.0 | 51.2 | 99.4 |

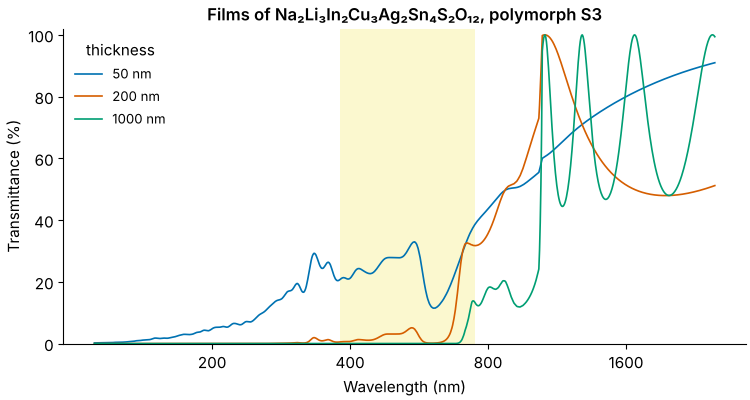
The transmittance of free-standing films of fine grains, with their interference fringes, moved up by 0.44 eV to HSE06's gap. Yellow marks the visible range.

#### Refractive index

Under the gap the principal indices are the roots of the tensor's eigenvalues, and the birefringence is the greatest less the least. The lattice's part, which lowers the index in the infrared, is left out.

| Wavelength (nm) | Least | Middle | Greatest | Mean | Birefringence |
| --- | --- | --- | --- | --- | --- |
| 1550 | 2.228 | 2.452 | 2.835 | 2.505 | 0.607 |
| 2500 | 2.209 | 2.414 | 2.755 | 2.459 | 0.546 |
| 5000 | 2.200 | 2.400 | 2.723 | 2.441 | 0.523 |

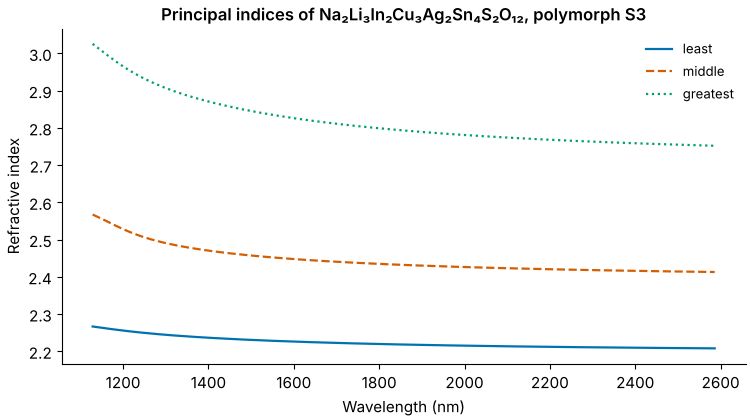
The three principal refractive indices where the crystal doesn't absorb by direct transitions, moved up by 0.44 eV to HSE06's gap. The lattice's part is left out.

Up to 0.90 eV the mean permittivity fits Sellmeier's form n² = 4.4968 + 1.4805 λ²/(λ² − 0.47257), with λ in µm, and misses by 6.3e-04 as a root mean square. From it come the group index, n − λ dn/dλ, and the dispersion of the group velocity, λ³/(2πc²) d²n/dλ². The lattice's part, which turns the dispersion negative in the infrared, is left out.

| Wavelength (nm) | Index | Group index | Dispersion (fs²/mm) |
| --- | --- | --- | --- |
| 1550 | 2.518 | 2.697 | 1923 |
| 2500 | 2.470 | 2.523 | 776 |

#### Excitons

The gap is indirect, so this is the exciton between the two band edges, and not the one that light makes directly. The band structure's run gave the edges' curvatures along x, y and z, as inverse masses in units of the free electron's: 0.336, 0.703, 1.176 for holes and 0.672, 1.585, 1.732 for electrons. Their means are 0.738 and 1.330, so the reduced mass is μ = 1/(0.738 + 1.330) = 0.484. With the electronic permittivity ε = 5.98, the hydrogen model binds an exciton by 13.606 eV × μ/ε² = 184 meV, at a radius of 0.529 Å × ε/μ = 6.5 Å. That radius is under 8 Å, the least at which the model is trusted here, so the number only says that the exciton is tightly bound.

#### As a solar absorber

A film of thickness d with a mirror behind it absorbs the share 1 − exp(−2αd) of each energy in the standard spectrum AM1.5G (ASTM G173, 1000 W/m²), which gives its short-circuit current J. Its dark current is taken as the emission of a perfect absorber with its gap of 1.1439 eV, without spin–orbit coupling, at 300 K: J₀ = 2πq (kT)³ (x² + 2x + 2) exp(−x)/(h³c²) = 3.40e-14 mA/cm², with q the electron's charge and x the gap over kT. So a weak edge lowers the current, and isn't allowed to raise the open-circuit voltage, V = kT ln(J/J₀ + 1)/q. The efficiency is the greatest power on the diode's curve, J × V × the fill factor, over the sunlight's. All the sunlight above the gap would give 42.7 mA/cm² and 33.5%, which is Shockley and Queisser's limit. Defects, reflection and transport are left out.

| Thickness (nm) | J (mA/cm²) | Share of the light above the gap (%) | V (V) | Fill factor | Efficiency (%) |
| --- | --- | --- | --- | --- | --- |
| 50 | 19.18 | 45 | 0.878 | 0.870 | 14.6 |
| 100 | 24.28 | 57 | 0.884 | 0.871 | 18.7 |
| 200 | 28.82 | 67 | 0.889 | 0.871 | 22.3 |
| 500 | 35.23 | 82 | 0.894 | 0.872 | 27.4 |
| 1000 | 38.79 | 91 | 0.896 | 0.872 | 30.3 |
| 2000 | 39.98 | 94 | 0.897 | 0.872 | 31.3 |
| 5000 | 40.08 | 94 | 0.897 | 0.872 | 31.3 |

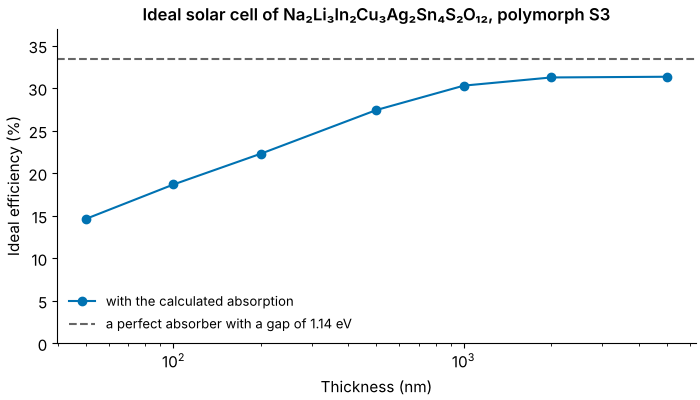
An ideal solar cell's efficiency against the film's thickness, with two passes of the light and a perfect absorber's dark current.

#### Error bars

Each value was found again from the coarser mesh's spectrum, and with the gap raised by its own error bar. Its error bar is the root of the sum of the two changes' squares. That covers the sampling of the Brillouin zone alone. The last column has each value with r²SCAN+rVV10's own gap, and so shows how much it hangs on the functional. Neither covers excitons, local fields or the lattice's motion.

|  | Finer mesh | Coarser mesh | Gap raised by its error bar | ± | With no shift |
| --- | --- | --- | --- | --- | --- |
| Mean electronic permittivity after the shift | 5.976 | 6.521 | 5.895 | 0.550 | 6.645 |
| Least principal permittivity | 4.831 | 4.847 | 4.785 | 0.048 | 5.182 |
| Greatest principal permittivity | 7.361 | 8.699 | 7.232 | 1.344 | 8.464 |
| Mean index at 1550 nm | 2.5052 | 2.6299 | 2.4822 | 0.1268 | – |
| Birefringence at 1550 nm without local fields | 0.6069 | 0.8973 | 0.5835 | 0.2913 | – |
| Energy at which absorption first reaches 1 per µm (eV) | 1.199 | 1.199 | 1.277 | 0.078 | 0.857 |
| Absorption 0.5 eV above the least direct gap (1/µm) | 1.70 | 2.16 | 1.79 | 0.47 | 1.24 |
| Absorption 1 eV above the least direct gap (1/µm) | 16.86 | 32.97 | 17.50 | 16.12 | 13.14 |
| Ideal solar efficiency of a 500 nm film (%) | 27.43 | 28.44 | 27.42 | 1.01 | 18.84 |
| Ideal solar efficiency of a 2 µm film (%) | 31.26 | 31.08 | 30.97 | 0.35 | 22.13 |
| Solar limit of a perfect absorber with the same gap (%) | 33.49 | 33.49 | 33.30 | 0.19 | 23.81 |
| Reflectance at 589 nm (%) | 32.21 | 34.21 | 30.77 | 2.46 | 21.03 |

The error bar of HSE06's gaps is the 0.0656 eV between its two meshes, and covers the mesh alone.

#### Limits

The least gap is 0.05 eV under the least direct one, and absorption between the two, which needs a phonon, is left out.

The shift rests on HSE06. Another hybrid can give another gap, which the error bars don't cover.

The exciton's radius is too small for the hydrogen model, so its binding is only a rough size.

Local fields differ between the axes, so they can change the birefringence by far more than its error bar here. A self-consistent response to a field includes them, and this spectrum doesn't.

Gaussians at a few k-points give the absorption just above the edge as separate bumps, and what they spill under the least direct gap is cut from ε₂ but kept in ε₁. So the onset and any thin film's efficiency are rough.



Further known sources of error: the limited number of empty bands.

## Carrier masses of Na2Li3In2Cu3Ag2Sn4S2O12 (S3)

The bands are VASP's, in r²SCAN, with a Hubbard U where the polymorph has one.

The values are those of state S3, which stands for the polymorph.

### The bands

The cell, in Å, is the one relaxed in r²SCAN+rVV10, with 60 atoms. Tensors below are in its Cartesian frame, directions in square brackets are the nearest short multiples of its vectors, within 8°, and k-points are fractions of its reciprocal vectors.

```
    9.0077    -0.0237    -0.0156
   -3.2786     8.7736     0.0013
   -0.2398    -0.1167    10.7333
```

The density was found in r²SCAN without spin–orbit coupling, in VASP, with plane waves to 500 eV on a 3×3×3 mesh. rVV10, which serves the forces, is left out.

VASP printed these iterations, with the energy, its change and the residuals:

```
       N       E                     dE             d eps       ncg     rms          rms(c)
DAV:   1    -0.730091390545E+03   -0.73009E+03   -0.14574E+01 15608   0.388E+01    0.107E+01
DAV:   2    -0.729277785446E+03    0.81361E+00   -0.66215E+00 15360   0.362E+01    0.615E+00
DAV:   3    -0.729088495480E+03    0.18929E+00   -0.18656E+00 15976   0.134E+01    0.253E+00
DAV:   4    -0.729097808714E+03   -0.93132E-02   -0.69270E-01 16080   0.702E+00    0.201E+00
DAV:   5    -0.729113068328E+03   -0.15260E-01   -0.26046E-01 15624   0.377E+00    0.151E+00
DAV:   6    -0.729116681135E+03   -0.36128E-02   -0.70429E-02 15008   0.178E+00    0.133E+00
DAV:   7    -0.729117520511E+03   -0.83938E-03   -0.27782E-02 14288   0.131E+00    0.411E-01
DAV:   8    -0.729117181031E+03    0.33948E-03   -0.10446E-02 13496   0.954E-01    0.191E-01
DAV:   9    -0.729117370248E+03   -0.18922E-03   -0.38194E-03 10800   0.426E-01    0.141E-01
DAV:  10    -0.729117564620E+03   -0.19437E-03   -0.25386E-03  9800   0.259E-01    0.824E-02
DAV:  11    -0.729117566488E+03   -0.18688E-05   -0.39474E-04  7808   0.191E-01    0.360E-02
DAV:  12    -0.729117553760E+03    0.12729E-04   -0.16205E-04  7016   0.160E-01    0.190E-02
DAV:  13    -0.729117556102E+03   -0.23420E-05   -0.82373E-05  6592   0.148E-01
   1 F= -.72911756E+03 E0= -.72911756E+03  d E =-.311909E-11
```

Transport needs the bands' slopes within a few kT of each edge, which a uniform mesh smooths over where a valley is narrow. So the levels were found on a 6×6×4 mesh, and its spacing was then halved, up to three times, wherever a band bends sharply near an edge. That gave 138 distinct k-points, 76 of them on the uniform mesh. 8 valence and 4 conduction bands come within 1.2 eV of the edges, and BoltzTraP2 fitted each by a Fourier series that reaches 97 Å in real space. The density, the levels and the fit took 13942 s on 16 CPUs (AMD EPYC).

These are the levels in eV that VASP returned at those k-points, beginning with the nearest to either edge. V1 is the highest valence level and C1 the lowest conduction level.

| k | V3 | V2 | V1 | C1 | C2 | C3 |
| --- | --- | --- | --- | --- | --- | --- |
| (0.5, 0, 0) | 4.1256 | 4.3275 | 4.6714 | 5.4165 | 6.1831 | 6.4438 |
| (0, 0, 0) | 4.1494 | 4.3266 | 4.7440 | 5.6476 | 6.1961 | 6.4594 |
| (0.083, 0, 0) | 4.1468 | 4.3276 | 4.7393 | 5.6220 | 6.1925 | 6.4936 |
| (0.083, −0.083, 0) | 4.1438 | 4.3168 | 4.7348 | 5.6674 | 6.1973 | 6.4481 |
| (0, 0.083, 0) | 4.1462 | 4.3157 | 4.7347 | 5.6638 | 6.1979 | 6.4723 |
| (0.417, 0, 0) | 4.1261 | 4.3284 | 4.6764 | 5.4259 | 6.1825 | 6.4464 |
| (0.167, 0, 0) | 4.1403 | 4.3297 | 4.7263 | 5.5636 | 6.1866 | 6.4886 |
| (0.167, −0.083, 0) | 4.1367 | 4.3195 | 4.7262 | 5.6190 | 6.1917 | 6.5043 |
| (0.083, 0.083, 0) | 4.1429 | 4.3165 | 4.7259 | 5.6154 | 6.1948 | 6.5085 |
| (0.5, 0.083, 0) | 4.1166 | 4.3183 | 4.6690 | 5.4348 | 6.1884 | 6.4629 |
| (0.083, −0.083, −0.125) | 4.1311 | 4.3306 | 4.7243 | 5.6978 | 6.2357 | 6.4589 |
| (0, 0, 0.125) | 4.1390 | 4.3319 | 4.7208 | 5.6988 | 6.2477 | 6.4718 |
| (0.417, 0.083, 0) | 4.1178 | 4.3180 | 4.6688 | 5.4404 | 6.1894 | 6.4563 |
| (0.083, 0.083, 0.125) | 4.1270 | 4.3340 | 4.7195 | 5.6393 | 6.2328 | 6.5450 |
| (0.083, 0, 0.125) | 4.1349 | 4.3348 | 4.7185 | 5.6666 | 6.2482 | 6.5077 |
| (0.083, 0, −0.125) | 4.1376 | 4.3298 | 4.7154 | 5.6742 | 6.2422 | 6.4897 |
| (0.5, 0, 0.125) | 4.1116 | 4.3252 | 4.6611 | 5.4485 | 6.2259 | 6.4017 |
| (0.25, −0.083, 0) | 4.1281 | 4.3216 | 4.7111 | 5.5495 | 6.1868 | 6.5048 |
| (0.417, −0.083, 0) | 4.1175 | 4.3201 | 4.6782 | 5.4498 | 6.1863 | 6.4744 |
| (0.167, 0.083, 0) | 4.1352 | 4.3182 | 4.7105 | 5.5543 | 6.1915 | 6.4872 |
| (0.167, −0.167, 0) | 4.1295 | 4.2912 | 4.7097 | 5.7170 | 6.2000 | 6.4238 |
| (0.167, 0, 0.125) | 4.1265 | 4.3370 | 4.7091 | 5.5997 | 6.2435 | 6.5087 |
| (0.25, 0, 0) | 4.1332 | 4.3309 | 4.7083 | 5.5022 | 6.1826 | 6.4692 |
| (0, 0.167, 0) | 4.1400 | 4.2868 | 4.7079 | 5.7078 | 6.2049 | 6.5035 |
| (0.417, 0, 0.125) | 4.1105 | 4.3292 | 4.6672 | 5.4539 | 6.2288 | 6.4328 |
| (0.333, 0, 0) | 4.1283 | 4.3302 | 4.6900 | 5.4545 | 6.1816 | 6.4545 |
| (0, 0.083, −0.125) | 4.1401 | 4.3125 | 4.7053 | 5.7282 | 6.2536 | 6.4787 |
| (0.167, 0, −0.125) | 4.1317 | 4.3284 | 4.7033 | 5.6136 | 6.2358 | 6.4619 |
| (0.25, −0.083, −0.125) | 4.1136 | 4.3288 | 4.7020 | 5.5864 | 6.2120 | 6.4837 |
| (0.167, −0.083, 0.125) | 4.1289 | 4.3194 | 4.7015 | 5.6676 | 6.2563 | 6.5020 |
| (0.333, 0.083, 0) | 4.1210 | 4.3188 | 4.6775 | 5.4630 | 6.1892 | 6.4576 |
| (0.417, 0, −0.125) | 4.1143 | 4.3239 | 4.6632 | 5.4633 | 6.2244 | 6.3900 |
| (0.25, 0, 0.125) | 4.1177 | 4.3370 | 4.6950 | 5.5319 | 6.2375 | 6.4897 |
| (0.5, 0.083, −0.125) | 4.1140 | 4.3119 | 4.6524 | 5.4656 | 6.2461 | 6.4177 |
| (0.5, 0.083, 0.125) | 4.0938 | 4.3238 | 4.6691 | 5.4667 | 6.2002 | 6.4117 |
| (0.333, −0.083, 0) | 4.1212 | 4.3218 | 4.6936 | 5.4887 | 6.1851 | 6.4883 |
| (0.25, 0.083, 0.125) | 4.1048 | 4.3337 | 4.6929 | 5.5231 | 6.2137 | 6.4992 |
| (0.417, 0.083, 0.125) | 4.0934 | 4.3260 | 4.6707 | 5.4677 | 6.2024 | 6.4324 |
| (0.25, 0.083, 0) | 4.1269 | 4.3192 | 4.6928 | 5.5013 | 6.1895 | 6.4681 |
| (0.25, 0, −0.125) | 4.1244 | 4.3270 | 4.6878 | 5.5490 | 6.2299 | 6.4259 |
| (0.333, −0.167, 0) | 4.1087 | 4.2958 | 4.6856 | 5.5658 | 6.1960 | 6.5501 |
| (0.417, 0.083, −0.125) | 4.1173 | 4.3088 | 4.6499 | 5.4763 | 6.2442 | 6.3921 |
| (0.25, 0.167, 0.125) | 4.0900 | 4.3133 | 4.6831 | 5.5557 | 6.1914 | 6.5079 |
| (0, 0.167, 0.25) | 4.1041 | 4.3490 | 4.6830 | 5.7884 | 6.3240 | 6.5202 |
| (0.417, −0.083, 0.125) | 4.1126 | 4.3163 | 4.6620 | 5.4781 | 6.2485 | 6.4551 |
| (0.167, 0.083, −0.125) | 4.1335 | 4.3087 | 4.6824 | 5.6083 | 6.2525 | 6.4263 |
| (0.167, 0.167, 0) | 4.1255 | 4.2894 | 4.6818 | 5.5859 | 6.2065 | 6.5085 |
| (0.167, −0.167, −0.25) | 4.0936 | 4.3447 | 4.6817 | 5.8152 | 6.3036 | 6.4613 |
| (0.333, 0, 0.125) | 4.1121 | 4.3339 | 4.6797 | 5.4814 | 6.2325 | 6.4661 |
| (0.333, 0.083, 0.125) | 4.0967 | 4.3301 | 4.6794 | 5.4866 | 6.2068 | 6.4666 |
| (0.167, −0.333, −0.25) | 4.0862 | 4.2983 | 4.6778 | 5.8524 | 6.2684 | 6.4332 |
| (0.333, −0.333, −0.25) | 4.0572 | 4.2989 | 4.6766 | 5.7965 | 6.1925 | 6.4365 |
| (0.333, −0.083, 0.125) | 4.1145 | 4.3201 | 4.6759 | 5.5186 | 6.2515 | 6.4766 |
| (0.417, −0.083, −0.125) | 4.0973 | 4.3244 | 4.6751 | 5.4856 | 6.2008 | 6.4147 |
| (0, 0, 0.25) | 4.1153 | 4.3457 | 4.6749 | 5.8336 | 6.3675 | 6.4949 |
| (0.333, 0.167, 0.125) | 4.0785 | 4.3108 | 4.6743 | 5.5292 | 6.1825 | 6.4770 |
| (0.333, 0, −0.125) | 4.1184 | 4.3251 | 4.6731 | 5.4971 | 6.2257 | 6.3993 |
| (0.5, 0.167, 0.125) | 4.0741 | 4.3079 | 4.6729 | 5.5173 | 6.1791 | 6.4417 |
| (0.333, 0.5, 0.25) | 4.0517 | 4.2614 | 4.6724 | 5.9078 | 6.0579 | 6.4789 |
| (0.5, 0.167, 0) | 4.0989 | 4.2936 | 4.6608 | 5.4883 | 6.2011 | 6.5089 |
| (0.417, −0.167, 0) | 4.1019 | 4.2953 | 4.6714 | 5.5123 | 6.1975 | 6.5320 |
| (0.167, −0.333, 0.25) | 4.0850 | 4.2616 | 4.6713 | 6.0110 | 6.1707 | 6.4575 |
| (0.417, 0.167, 0) | 4.0998 | 4.2923 | 4.6563 | 5.4894 | 6.2043 | 6.4917 |
| (0, 0.333, 0.25) | 4.0959 | 4.3007 | 4.6711 | 5.7752 | 6.2602 | 6.4759 |
| (0.167, 0.167, 0.25) | 4.0825 | 4.3463 | 4.6709 | 5.6699 | 6.2685 | 6.4507 |
| (0.5, 0.333, 0.25) | 4.0363 | 4.2986 | 4.6707 | 5.7330 | 6.1201 | 6.3664 |
| (0.417, 0.167, 0.125) | 4.0732 | 4.3085 | 4.6706 | 5.5153 | 6.1786 | 6.4511 |
| (0.5, 0.5, 0.25) | 4.0439 | 4.2554 | 4.6699 | 5.8065 | 6.1339 | 6.4182 |
| (0.167, 0, 0.25) | 4.1003 | 4.3478 | 4.6694 | 5.7052 | 6.3692 | 6.4987 |
| (0.333, −0.167, −0.25) | 4.0644 | 4.3361 | 4.6687 | 5.6836 | 6.2264 | 6.3527 |
| (0.167, −0.167, 0.25) | 4.1015 | 4.3056 | 4.6684 | 5.8730 | 6.3186 | 6.4636 |
| (0.333, −0.333, 0.25) | 4.0626 | 4.2595 | 4.6684 | 5.8631 | 6.1938 | 6.4574 |
| (0.25, 0.167, 0) | 4.1139 | 4.2909 | 4.6681 | 5.5406 | 6.2062 | 6.4918 |
| (0.167, 0.5, 0.25) | 4.0787 | 4.2627 | 4.6670 | 5.8777 | 6.1376 | 6.4434 |
| (0.25, 0.25, 0.125) | 4.0813 | 4.2826 | 4.6665 | 5.6207 | 6.1735 | 6.5204 |
| (0.333, 0.333, 0.25) | 4.0440 | 4.3018 | 4.6663 | 5.7555 | 6.0731 | 6.3929 |
| (0.167, 0.333, 0.25) | 4.0749 | 4.3041 | 4.6656 | 5.7445 | 6.1580 | 6.4276 |
| (0.417, 0.25, 0.125) | 4.0624 | 4.2813 | 4.6645 | 5.5895 | 6.1624 | 6.4854 |
| (0, 0.167, −0.25) | 4.1132 | 4.2987 | 4.6643 | 5.8772 | 6.3410 | 6.4171 |
| (0.167, 0, −0.25) | 4.1065 | 4.3353 | 4.6638 | 5.7390 | 6.3225 | 6.4049 |
| (0.333, 0.5, −0.25) | 4.0609 | 4.2495 | 4.6632 | 5.8747 | 6.0719 | 6.4427 |
| (0.333, 0.167, 0) | 4.1048 | 4.2917 | 4.6589 | 5.5084 | 6.2058 | 6.4859 |
| (0, 0.333, −0.25) | 4.1002 | 4.2546 | 4.6584 | 5.8670 | 6.2867 | 6.3788 |
| (0.333, 0.167, 0.25) | 4.0511 | 4.3351 | 4.6584 | 5.6069 | 6.2094 | 6.3453 |
| (0.5, 0.167, 0.25) | 4.0441 | 4.3289 | 4.6576 | 5.6038 | 6.1827 | 6.3055 |
| (0.333, −0.167, 0.25) | 4.0847 | 4.3035 | 4.6564 | 5.6762 | 6.3160 | 6.4302 |
| (0, 0.5, 0.25) | 4.0963 | 4.2544 | 4.6563 | 5.8105 | 6.2450 | 6.4111 |
| (0.5, 0.333, −0.25) | 4.0566 | 4.2525 | 4.6556 | 5.7477 | 6.1636 | 6.3778 |
| (0.417, −0.167, 0.125) | 4.1023 | 4.2895 | 4.6556 | 5.5400 | 6.2490 | 6.4984 |
| (0.333, 0.083, −0.125) | 4.1216 | 4.3077 | 4.6554 | 5.5050 | 6.2445 | 6.3869 |
| (0.167, 0.5, −0.25) | 4.0869 | 4.2469 | 4.6552 | 5.8603 | 6.1613 | 6.4360 |
| (0.333, 0, 0.25) | 4.0809 | 4.3366 | 4.6527 | 5.5686 | 6.3012 | 6.4003 |
| (0.333, 0, −0.25) | 4.0883 | 4.3234 | 4.6467 | 5.6024 | 6.2082 | 6.3776 |
| (0.167, 0.167, −0.25) | 4.1069 | 4.2876 | 4.6463 | 5.7357 | 6.2630 | 6.3778 |
| (0.5, 0.25, 0) | 4.0874 | 4.2610 | 4.6450 | 5.5718 | 6.2134 | 6.5577 |
| (0.5, 0.167, −0.125) | 4.1026 | 4.2860 | 4.6445 | 5.5172 | 6.2464 | 6.4583 |
| (0.333, 0.333, −0.25) | 4.0705 | 4.2444 | 4.6431 | 5.7806 | 6.1319 | 6.3414 |
| (0.167, 0.333, −0.25) | 4.0927 | 4.2441 | 4.6429 | 5.8082 | 6.2176 | 6.3304 |
| (0.5, 0, 0.25) | 4.0788 | 4.3223 | 4.6409 | 5.5381 | 6.1995 | 6.3746 |
| (0.5, 0.167, −0.25) | 4.0833 | 4.2925 | 4.6392 | 5.5985 | 6.2419 | 6.3583 |
| (0.417, 0.25, 0) | 4.0876 | 4.2595 | 4.6384 | 5.5670 | 6.2190 | 6.5334 |
| (0.333, 0.167, −0.125) | 4.1118 | 4.2796 | 4.6383 | 5.5470 | 6.2484 | 6.4040 |
| (0.417, 0.167, −0.125) | 4.1061 | 4.2823 | 4.6380 | 5.5226 | 6.2460 | 6.4205 |
| (0.25, 0.25, 0) | 4.1050 | 4.2557 | 4.6379 | 5.6103 | 6.2252 | 6.5240 |
| (0.167, −0.333, 0) | 4.1240 | 4.2216 | 4.6374 | 5.9525 | 6.1987 | 6.3321 |
| (0.5, 0.25, −0.125) | 4.0895 | 4.2545 | 4.6368 | 5.5977 | 6.2208 | 6.5044 |
| (0.333, −0.333, 0) | 4.1002 | 4.2286 | 4.6363 | 5.8021 | 6.2182 | 6.4249 |
| (0.333, 0.25, 0) | 4.0936 | 4.2578 | 4.6358 | 5.5827 | 6.2232 | 6.5223 |
| (0.333, 0.167, −0.25) | 4.0933 | 4.2839 | 4.6335 | 5.6391 | 6.2110 | 6.3466 |
| (0, 0.167, 0.5) | 4.0833 | 4.3679 | 4.6306 | 6.0938 | 6.2208 | 6.5159 |
| (0.167, −0.167, 0.5) | 4.0705 | 4.3670 | 4.6306 | 6.1607 | 6.1732 | 6.4808 |
| (0.167, −0.333, 0.5) | 4.0605 | 4.3759 | 4.6297 | 6.0757 | 6.2295 | 6.3982 |
| (0, 0.333, 0.5) | 4.0753 | 4.3743 | 4.6293 | 5.9818 | 6.1224 | 6.4633 |
| (0.333, −0.167, 0.5) | 4.0442 | 4.3518 | 4.6290 | 5.9511 | 6.0133 | 6.4176 |
| (0.333, −0.333, 0.5) | 4.0323 | 4.3669 | 4.6288 | 6.0452 | 6.0966 | 6.3411 |
| (0.167, 0.167, 0.5) | 4.0687 | 4.3514 | 4.6281 | 5.9439 | 6.0762 | 6.4488 |
| (0.167, 0.333, 0.5) | 4.0606 | 4.3621 | 4.6277 | 5.9500 | 6.0796 | 6.3439 |
| (0.5, 0.333, 0.5) | 4.0200 | 4.3564 | 4.6275 | 5.9824 | 5.9997 | 6.2774 |
| (0.333, 0.333, 0.5) | 4.0330 | 4.3534 | 4.6270 | 5.9837 | 6.0509 | 6.2305 |
| (0.5, 0.167, 0.5) | 4.0337 | 4.3354 | 4.6262 | 5.8759 | 5.9019 | 6.3762 |
| (0.333, 0.167, 0.5) | 4.0446 | 4.3346 | 4.6256 | 5.8729 | 5.9502 | 6.3846 |
| (0, 0, 0.5) | 4.0866 | 4.3671 | 4.6244 | 6.2084 | 6.2366 | 6.5571 |
| (0.333, 0.25, −0.125) | 4.1000 | 4.2480 | 4.6238 | 5.6172 | 6.2250 | 6.4423 |
| (0.167, 0, 0.5) | 4.0724 | 4.3564 | 4.6237 | 6.0222 | 6.1233 | 6.5523 |
| (0.5, 0.333, 0) | 4.0861 | 4.2305 | 4.6230 | 5.6733 | 6.2210 | 6.5977 |
| (0.167, 0.5, 0.5) | 4.0563 | 4.3746 | 4.6219 | 6.0107 | 6.1196 | 6.3406 |
| (0.333, 0.5, 0.5) | 4.0241 | 4.3677 | 4.6219 | 6.0723 | 6.1284 | 6.2486 |
| (0, 0.5, 0.5) | 4.0733 | 4.3786 | 4.6215 | 5.9557 | 6.0568 | 6.4515 |
| (0.5, 0.5, 0.5) | 4.0091 | 4.3646 | 4.6214 | 6.0036 | 6.0571 | 6.2854 |
| (0.333, 0, 0.5) | 4.0443 | 4.3340 | 4.6213 | 5.8585 | 5.9398 | 6.5189 |
| (0.5, 0, 0.5) | 4.0318 | 4.3220 | 4.6197 | 5.8242 | 5.8495 | 6.5030 |
| (0, 0.333, 0) | 4.1348 | 4.2174 | 4.6189 | 5.8254 | 6.2343 | 6.5655 |
| (0.333, 0.333, 0) | 4.0923 | 4.2272 | 4.6112 | 5.6769 | 6.2339 | 6.5577 |
| (0.167, 0.333, 0) | 4.1182 | 4.2208 | 4.6062 | 5.7291 | 6.2406 | 6.5636 |
| (0.5, 0.5, 0) | 4.0922 | 4.2033 | 4.5932 | 5.8089 | 6.2338 | 6.4983 |
| (0.333, 0.5, 0) | 4.1021 | 4.2003 | 4.5898 | 5.8650 | 6.2464 | 6.4343 |
| (0.167, 0.5, 0) | 4.1257 | 4.1931 | 4.5736 | 5.9013 | 6.2484 | 6.5188 |
| (0, 0.5, 0) | 4.1381 | 4.1896 | 4.5604 | 5.8820 | 6.2507 | 6.5986 |

BoltzTraP2 returned 4.7440 eV for the valence band's top and 5.4166 eV for the conduction band's bottom. Their difference is a gap of 0.673 eV, against 0.703 eV in the run that relaxed the cell, which had rVV10 and other settings. A semilocal gap is too narrow, and a hybrid functional widens it by mixing in exact exchange. In separate runs in our DFT code, the dielectric-dependent hybrid of r²SCAN made this state's gap 0.776 eV wider than r²SCAN did, so for transport the two sides were moved that much further apart. That matters only for carriers that heat excites across it, and leaves the masses as they are.

A series can swing between its points, so 36 further k-points beside the edges were calculated and kept out of the fit:

| k | V1 calculated | V1 fitted | C1 calculated | C1 fitted |
| --- | --- | --- | --- | --- |
| (−0.012, −0.007, 0.007) | 4.7436 | 4.7436 | 5.6471 | 5.6471 |
| (−0.009, 0.019, −0.039) | 4.7401 | 4.7400 | 5.6557 | 5.6562 |
| (0.032, −0.047, −0.024) | 4.7420 | 4.7419 | 5.6553 | 5.6558 |
| (0.059, 0.038, −0.102) | 4.7177 | 4.7174 | 5.6703 | 5.6712 |
| (−0.012, 0.159, 0.007) | 4.7132 | 4.7128 | 5.7087 | 5.7087 |
| (−0.009, 0.185, −0.039) | 4.6929 | 4.6953 | 5.7410 | 5.7426 |
| (0.032, 0.12, −0.024) | 4.7176 | 4.7183 | 5.6680 | 5.6676 |
| (0.059, 0.205, −0.102) | 4.6647 | 4.6702 | 5.7249 | 5.7247 |
| (0.155, −0.007, 0.007) | 4.7292 | 4.7292 | 5.5755 | 5.5756 |
| (0.158, 0.019, −0.039) | 4.7215 | 4.7214 | 5.5714 | 5.5714 |
| (0.199, −0.047, −0.024) | 4.7224 | 4.7223 | 5.5653 | 5.5654 |
| (0.226, 0.038, −0.102) | 4.6894 | 4.6892 | 5.5473 | 5.5476 |
| (0.155, −0.174, 0.007) | 4.7072 | 4.7076 | 5.7368 | 5.7371 |
| (0.158, −0.148, −0.039) | 4.7201 | 4.7183 | 5.6926 | 5.6923 |
| (0.199, −0.214, −0.024) | 4.6957 | 4.6936 | 5.7565 | 5.7595 |
| (0.226, −0.129, −0.102) | 4.7122 | 4.7099 | 5.6320 | 5.6312 |
| (0.322, −0.007, 0.007) | 4.6933 | 4.6933 | 5.4612 | 5.4613 |
| (0.325, 0.019, −0.039) | 4.6858 | 4.6858 | 5.4629 | 5.4630 |
| (0.365, −0.047, −0.024) | 4.6871 | 4.6871 | 5.4551 | 5.4551 |
| (0.392, 0.038, −0.102) | 4.6627 | 4.6626 | 5.4605 | 5.4612 |
| (0.322, 0.159, 0.007) | 4.6631 | 4.6631 | 5.5066 | 5.5067 |
| (0.325, 0.185, −0.039) | 4.6466 | 4.6466 | 5.5316 | 5.5317 |
| (0.365, 0.12, −0.024) | 4.6627 | 4.6627 | 5.4715 | 5.4716 |
| (0.392, 0.205, −0.102) | 4.6333 | 4.6330 | 5.5483 | 5.5489 |
| (0.488, −0.007, 0.007) | 4.6715 | 4.6715 | 5.4170 | 5.4170 |
| (0.491, 0.019, −0.039) | 4.6692 | 4.6692 | 5.4208 | 5.4213 |
| (−0.468, −0.047, −0.024) | 4.6714 | 4.6714 | 5.4239 | 5.4241 |
| (−0.441, 0.038, −0.102) | 4.6654 | 4.6653 | 5.4454 | 5.4463 |
| (0.488, −0.007, 0.257) | 4.6396 | 4.6396 | 5.5435 | 5.5452 |
| (0.491, 0.019, 0.211) | 4.6493 | 4.6493 | 5.5049 | 5.5006 |
| (−0.468, −0.047, 0.226) | 4.6401 | 4.6404 | 5.5251 | 5.5222 |
| (−0.441, 0.038, 0.148) | 4.6635 | 4.6636 | 5.4754 | 5.4743 |
| (0.488, 0.159, 0.007) | 4.6619 | 4.6619 | 5.4814 | 5.4813 |
| (0.491, 0.185, −0.039) | 4.6507 | 4.6508 | 5.5069 | 5.5076 |
| (−0.468, 0.12, −0.024) | 4.6663 | 4.6663 | 5.4590 | 5.4593 |
| (−0.441, 0.205, −0.102) | 4.6496 | 4.6499 | 5.5585 | 5.5595 |

Over all the bands, weighted by how near each level is to its edge, the root mean square miss is 1.1 meV. The series doesn't overshoot the calculated edges.

### Valleys and band edges

A valley is a minimum of a band's distance from the gap. Minima with a barrier of under 15 meV between them count as one valley, which is placed at a point of symmetry if it holds one, and its depth is that of its lowest point. These lie within 0.3 eV of their edge. Copies are those that symmetry makes, less any that are joined in that way, and more copies or bands hold more carriers at the same energy.

| Carriers | k | Depth (eV) | Copies | Bands |
| --- | --- | --- | --- | --- |
| holes | (0, 0, 0) | 0.000 | 1 | 1 |
| electrons | (0.5, 0, 0) | 0.000 | 1 | 1 |

The highest valence band is 0.18 eV wide among the calculated points, and the lowest conduction band 0.79 eV.

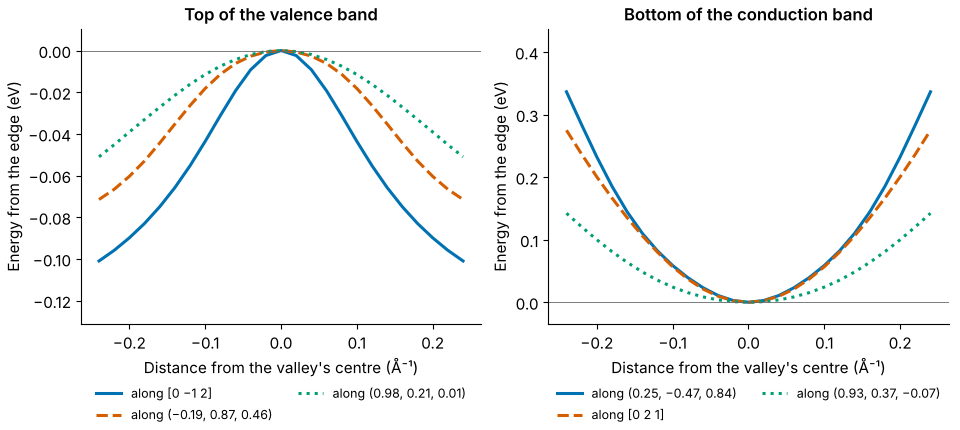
The interpolated bands of Na2Li3In2Cu3Ag2Sn4S2O12 (S3) near each edge, in r²SCAN, along the three principal axes of that side's conductivity. Thick lines are the band at the edge, and thin ones any of the next three that come into view. The two panels have their own scales.

The band at the holes' edge, in eV from that edge, through k = (0, 0, 0):

| Distance (Å⁻¹) | Along [0 −1 2] | Along (−0.19, 0.87, 0.46) | Along (0.98, 0.21, 0.01) |
| --- | --- | --- | --- |
| −0.24 | −0.1010 | −0.0715 | −0.0510 |
| −0.22 | −0.0959 | −0.0666 | −0.0452 |
| −0.20 | −0.0899 | −0.0604 | −0.0391 |
| −0.18 | −0.0830 | −0.0530 | −0.0331 |
| −0.16 | −0.0750 | −0.0444 | −0.0272 |
| −0.14 | −0.0658 | −0.0353 | −0.0215 |
| −0.12 | −0.0553 | −0.0264 | −0.0162 |
| −0.10 | −0.0436 | −0.0182 | −0.0115 |
| −0.08 | −0.0312 | −0.0114 | −0.0075 |
| −0.06 | −0.0193 | −0.0062 | −0.0043 |
| −0.04 | −0.0092 | −0.0027 | −0.0019 |
| −0.02 | −0.0024 | −0.0007 | −0.0005 |
| 0.00 | 0.0000 | 0.0000 | 0.0000 |
| 0.02 | −0.0024 | −0.0007 | −0.0005 |
| 0.04 | −0.0092 | −0.0027 | −0.0019 |
| 0.06 | −0.0193 | −0.0062 | −0.0043 |
| 0.08 | −0.0312 | −0.0114 | −0.0075 |
| 0.10 | −0.0436 | −0.0182 | −0.0115 |
| 0.12 | −0.0553 | −0.0264 | −0.0162 |
| 0.14 | −0.0658 | −0.0353 | −0.0215 |
| 0.16 | −0.0750 | −0.0444 | −0.0272 |
| 0.18 | −0.0830 | −0.0530 | −0.0331 |
| 0.20 | −0.0899 | −0.0604 | −0.0391 |
| 0.22 | −0.0959 | −0.0666 | −0.0452 |
| 0.24 | −0.1010 | −0.0715 | −0.0510 |

Its rise is its mean move away from the gap at ±0.04 Å⁻¹, and a parabola has m/mₑ = 3.81 eV Å² × k² over that rise. These masses are the fitted series' at this one point, and the next section's average over all the warm carriers.

| Along | Rise (meV) | Mass (mₑ) |
| --- | --- | --- |
| [0 −1 2] | 9.20 | 0.66 |
| (−0.19, 0.87, 0.46) | 2.70 | 2.3 |
| (0.98, 0.21, 0.01) | 1.90 | 3.2 |

The band at the electrons' edge, in eV from that edge, through k = (0.5, 0, 0):

| Distance (Å⁻¹) | Along (0.25, −0.47, 0.84) | Along [0 2 1] | Along (0.93, 0.37, −0.07) |
| --- | --- | --- | --- |
| −0.24 | 0.3364 | 0.2749 | 0.1422 |
| −0.22 | 0.2836 | 0.2366 | 0.1205 |
| −0.20 | 0.2323 | 0.2004 | 0.0999 |
| −0.18 | 0.1854 | 0.1666 | 0.0809 |
| −0.16 | 0.1445 | 0.1352 | 0.0637 |
| −0.14 | 0.1102 | 0.1062 | 0.0484 |
| −0.12 | 0.0820 | 0.0800 | 0.0352 |
| −0.10 | 0.0587 | 0.0567 | 0.0242 |
| −0.08 | 0.0393 | 0.0370 | 0.0153 |
| −0.06 | 0.0232 | 0.0211 | 0.0085 |
| −0.04 | 0.0107 | 0.0095 | 0.0037 |
| −0.02 | 0.0027 | 0.0023 | 0.0009 |
| 0.00 | −0.0001 | −0.0001 | −0.0001 |
| 0.02 | 0.0027 | 0.0023 | 0.0009 |
| 0.04 | 0.0107 | 0.0095 | 0.0037 |
| 0.06 | 0.0232 | 0.0211 | 0.0085 |
| 0.08 | 0.0393 | 0.0370 | 0.0153 |
| 0.10 | 0.0587 | 0.0567 | 0.0242 |
| 0.12 | 0.0820 | 0.0800 | 0.0352 |
| 0.14 | 0.1102 | 0.1062 | 0.0484 |
| 0.16 | 0.1445 | 0.1352 | 0.0637 |
| 0.18 | 0.1854 | 0.1666 | 0.0809 |
| 0.20 | 0.2323 | 0.2004 | 0.0999 |
| 0.22 | 0.2836 | 0.2366 | 0.1205 |
| 0.24 | 0.3364 | 0.2749 | 0.1422 |

Its rises and masses are found in the same way.

| Along | Rise (meV) | Mass (mₑ) |
| --- | --- | --- |
| (0.25, −0.47, 0.84) | 10.80 | 0.56 |
| [0 2 1] | 9.60 | 0.63 |
| (0.93, 0.37, −0.07) | 3.80 | 1.6 |

### Effective masses

The mass that counts for conduction averages over every valley and band that the carriers occupy. With one time τ between collisions, σ = ne²τ/m, so the calculated σ/τ and n give the tensor 1/m without any knowledge of τ.

For holes at 300 K, BoltzTraP2 returned these densities and conductivities, with σ/τ in 10¹⁶ S/(m s):

| Fermi level into the band (eV) | Holes per cm³ | xx | xy | xz | yy | yz | zz |
| --- | --- | --- | --- | --- | --- | --- | --- |
| −0.240 | 1.11×10¹⁶ | 0.0030 | −0.0012 | 0.0009 | 0.0087 | −0.0048 | 0.0160 |
| −0.220 | 2.40×10¹⁶ | 0.0065 | −0.0027 | 0.0020 | 0.0188 | −0.0105 | 0.0346 |
| −0.200 | 5.19×10¹⁶ | 0.0140 | −0.0058 | 0.0043 | 0.0408 | −0.0227 | 0.0750 |
| −0.180 | 1.13×10¹⁷ | 0.0304 | −0.0125 | 0.0092 | 0.0885 | −0.0493 | 0.1625 |
| −0.160 | 2.44×10¹⁷ | 0.0660 | −0.0271 | 0.0200 | 0.1917 | −0.1068 | 0.3521 |
| −0.140 | 5.28×10¹⁷ | 0.1428 | −0.0587 | 0.0433 | 0.4152 | −0.2313 | 0.7627 |
| −0.120 | 1.14×10¹⁸ | 0.3088 | −0.1271 | 0.0936 | 0.8980 | −0.5003 | 1.6503 |
| −0.100 | 2.47×10¹⁸ | 0.6658 | −0.2745 | 0.2021 | 1.9378 | −1.0796 | 3.5634 |
| −0.080 | 5.34×10¹⁸ | 1.4271 | −0.5900 | 0.4345 | 4.1599 | −2.3177 | 7.6605 |
| −0.060 | 1.14×10¹⁹ | 3.0204 | −1.2569 | 0.9250 | 8.8343 | −4.9230 | 16.3181 |
| −0.040 | 2.43×10¹⁹ | 6.2333 | −2.6284 | 1.9327 | 18.3600 | −10.2356 | 34.1319 |
| −0.020 | 5.04×10¹⁹ | 12.2719 | −5.3118 | 3.9006 | 36.6498 | −20.4569 | 69.0387 |

Between those rows, the 1.0×10¹⁷ holes per cm³ of a net doping of 10¹⁷ have this σ/τ, in the same unit:

```
    0.027051    -0.011122     0.008193
   -0.011122     0.078621    -0.043800
    0.008193    -0.043800     0.144407
```

Dividing by ne²/mₑ = 0.2818, also in that unit, gives 1/m in 1/mₑ:

```
    0.09599    -0.03947     0.02908
   -0.03947     0.27900    -0.15543
    0.02908    -0.15543     0.51245
```

Its principal masses are 1.7 along [0 −1 2], 4.9 along (−0.19, 0.87, 0.46) and 11 along (0.98, 0.21, 0.01). The conductivity mass of grains side by side is their harmonic mean, 3.38 mₑ. The Fermi level lies 0.183 eV from the edge, inside the gap, where one parabolic band of free electrons would hold 2.11×10¹⁶ per cm³. The density-of-states mass is therefore (1.00×10¹⁷/2.11×10¹⁶)^(2/3) = 2.82 mₑ.

With four different tenths of the k-points left out of the fit, though never the two at the edges, the conductivity mass is 3.407, 3.416, 3.465 and 3.414. Its largest change, 0.085 mₑ, is taken as the error from the sampling.

For electrons at 300 K, BoltzTraP2 returned these densities and conductivities, with σ/τ in 10¹⁶ S/(m s):

| Fermi level into the band (eV) | Electrons per cm³ | xx | xy | xz | yy | yz | zz |
| --- | --- | --- | --- | --- | --- | --- | --- |
| −0.189 | 1.37×10¹⁶ | 0.0302 | −0.0106 | 0.0032 | 0.0520 | −0.0014 | 0.0585 |
| −0.169 | 2.98×10¹⁶ | 0.0655 | −0.0229 | 0.0069 | 0.1127 | −0.0031 | 0.1268 |
| −0.149 | 6.45×10¹⁶ | 0.1418 | −0.0495 | 0.0150 | 0.2442 | −0.0067 | 0.2747 |
| −0.129 | 1.40×10¹⁷ | 0.3070 | −0.1072 | 0.0324 | 0.5287 | −0.0144 | 0.5947 |
| −0.109 | 3.02×10¹⁷ | 0.6637 | −0.2317 | 0.0700 | 1.1428 | −0.0312 | 1.2854 |
| −0.089 | 6.51×10¹⁷ | 1.4299 | −0.4988 | 0.1507 | 2.4623 | −0.0673 | 2.7692 |
| −0.069 | 1.39×10¹⁸ | 3.0597 | −1.0655 | 0.3221 | 5.2694 | −0.1447 | 5.9243 |
| −0.049 | 2.94×10¹⁸ | 6.4564 | −2.2401 | 0.6785 | 11.1218 | −0.3078 | 12.4963 |
| −0.029 | 6.05×10¹⁸ | 13.2634 | −4.5685 | 1.3890 | 22.8574 | −0.6429 | 25.6560 |
| −0.009 | 1.19×10¹⁹ | 26.0122 | −8.8416 | 2.7062 | 44.8623 | −1.3003 | 50.2934 |
| +0.011 | 2.19×10¹⁹ | 47.6412 | −15.8461 | 4.9021 | 82.2628 | −2.5087 | 92.2044 |
| +0.031 | 3.71×10¹⁹ | 80.2801 | −25.8883 | 8.1297 | 138.8450 | −4.5685 | 156.1690 |
| +0.051 | 5.79×10¹⁹ | 124.3110 | −38.5502 | 12.3420 | 215.4270 | −7.8271 | 244.7850 |
| +0.071 | 8.42×10¹⁹ | 178.5660 | −52.9469 | 17.3531 | 310.2180 | −12.6488 | 359.0130 |

Between those rows, the 1.0×10¹⁷ electrons per cm³ of a net doping of 10¹⁷ have this σ/τ, in the same unit:

```
    0.2198    -0.0768     0.0232
   -0.0768     0.3784    -0.0103
    0.0232    -0.0103     0.4257
```

Dividing by ne²/mₑ = 0.2818, also in that unit, gives 1/m in 1/mₑ:

```
    0.780    -0.272     0.082
   -0.272     1.343    -0.037
    0.082    -0.037     1.511
```

Its principal masses are 0.64 along (0.25, −0.47, 0.84), 0.71 along [0 2 1] and 1.5 along (0.93, 0.37, −0.07). The conductivity mass of grains side by side is their harmonic mean, 0.826 mₑ. The Fermi level lies 0.137 eV from the edge, inside the gap, where one parabolic band of free electrons would hold 1.24×10¹⁷ per cm³. The density-of-states mass is therefore (1.00×10¹⁷/1.24×10¹⁷)^(2/3) = 0.867 mₑ.

With four different tenths of the k-points left out of the fit, though never the two at the edges, the conductivity mass is 0.8243, 0.8231, 0.8231 and 0.8207. Its largest change, 0.0050 mₑ, is taken as the error from the sampling. BoltzTraP2's four fits and sums, for both carriers, took 7 s on 4 CPUs (AMD EPYC).

Hotter carriers reach further from the edge, where a band is no longer a parabola and other valleys begin:

| Carriers | T (K) | Lightest | Middle | Heaviest | Conductivity mass | Density-of-states mass |
| --- | --- | --- | --- | --- | --- | --- |
| holes | 300 | 1.68 | 4.86 | 11.4 | 3.38 | 2.82 |
| holes | 600 | 3.33 | 9.97 | over 30 | 6.94 | 3.40 |
| holes | 900 | 4.95 | 15.0 | over 30 | 10.4 | 3.24 |
| electrons | 300 | 0.643 | 0.708 | 1.50 | 0.826 | 0.867 |
| electrons | 600 | 0.636 | 0.767 | 1.56 | 0.853 | 0.887 |
| electrons | 900 | 0.645 | 0.875 | 1.72 | 0.916 | 0.911 |

### The undoped crystal

A band holds carriers as N = 2(m kT/2πħ²)^(3/2) levels at its edge would, with m the density-of-states mass above. Heat then excites nᵢ = √(N_c N_v) exp(−E_g/2kT) of each kind. The gap is 0.673 + 0.776 = 1.449 eV, with the correction from the dielectric-dependent hybrid of r²SCAN, and is kept at its value for atoms at rest. Hybrids differ in how much exact exchange they mix in, and so in the gap. In the calculation of this polymorph's optics, HSE06 widens it by 1.144 − 0.703 = 0.441 eV. That would multiply nᵢ at 300 K by exp((0.776 − 0.441) eV/2kT), which is about 650, and shows how uncertain nᵢ is.

| T (K) | N_c (per cm³) | N_v (per cm³) | E_g/2kT | nᵢ (per cm³) | Fermi level above the valence top (eV) |
| --- | --- | --- | --- | --- | --- |
| 300 | 2.02×10¹⁹ | 1.19×10²⁰ | 28.02 | 3.34×10⁷ | 0.747 |
| 600 | 5.93×10¹⁹ | 4.45×10²⁰ | 14.01 | 1.34×10¹⁴ | 0.776 |
| 900 | 1.13×10²⁰ | 7.59×10²⁰ | 9.34 | 2.58×10¹⁶ | 0.798 |

### The Hall effect

With one kind of carrier alone, a Hall measurement gives n/r in place of the carriers' density n. With one time between collisions, the factor r is 1 for a single parabolic band, and departs from it where bands are warped or where light and heavy carriers conduct together. The sums were taken on a mesh of 63×55×45. For each carrier, S is the sum of v²(−∂f/∂E) along an axis, in 1/mₑ, and A is that of the slopes times the band's curvature in the plane of two axes, in 1/mₑ². For a field along axis 3, r₃ = A₁₂/(S₁S₂), and likewise for the others. None is given where the carriers would have to move along an axis with a mass over 3, since they would hop. A time that changes with energy would raise r. The fit and these sums took 3 s on 16 CPUs (AMD EPYC).

For electrons, axes 1, 2 and 3 lie along (0.25, −0.47, 0.85), [0 2 1] and (0.93, 0.37, −0.07).

| T (K) | Per cm³ | S₁ | S₂ | S₃ | A₂₃ | A₁₃ | A₁₂ | r₁ | r₂ | r₃ |
| --- | --- | --- | --- | --- | --- | --- | --- | --- | --- | --- |
| 300 | 10¹⁷ | 1.556 | 1.413 | 0.6650 | 0.9342 | 1.018 | 2.197 | 0.99 | 0.98 | 1.00 |
| 300 | 10¹⁹ | 1.548 | 1.404 | 0.6672 | 0.9308 | 1.014 | 2.171 | 0.99 | 0.98 | 1.00 |
| 300 | 10²⁰ | 1.552 | 1.348 | 0.6721 | 0.8961 | 1.011 | 2.079 | 0.99 | 0.97 | 0.99 |
| 600 | 10¹⁷ | 1.558 | 1.316 | 0.6451 | 0.8374 | 0.9480 | 2.027 | 0.99 | 0.95 | 0.99 |
| 600 | 10¹⁹ | 1.558 | 1.310 | 0.6440 | 0.8319 | 0.9440 | 2.018 | 0.99 | 0.94 | 0.99 |
| 600 | 10²⁰ | 1.565 | 1.262 | 0.6278 | 0.7751 | 0.9002 | 1.940 | 0.98 | 0.92 | 0.99 |
| 900 | 10¹⁷ | 1.508 | 1.179 | 0.5871 | 0.6770 | 0.7789 | 1.760 | 0.98 | 0.88 | 1.00 |
| 900 | 10¹⁹ | 1.506 | 1.173 | 0.5849 | 0.6706 | 0.7725 | 1.749 | 0.98 | 0.88 | 1.00 |
| 900 | 10²⁰ | 1.491 | 1.123 | 0.5631 | 0.6100 | 0.7099 | 1.652 | 0.97 | 0.85 | 1.00 |

### Limits

A mass's error bar is its largest change when a tenth of the k-points is left out of the fit. That covers the sampling alone, and not the functional or the model. Spin–orbit coupling is left out of S3, though heavy elements make up much of a band edge in the run that relaxed the cell, so that side's mass is uncertain. No Boltzmann mobility is given for holes. The holes' conductivity mass is over 3 electron masses, so they would go only about an atomic spacing between collisions, and band transport doesn't describe them. No Boltzmann mobility is given for electrons. It would need the static permittivity and the elastic constants of this cell from DFT. Whether the crystal can be doped is a question for its defects.

## Thermoelectric transport in Na2Li3In2Cu3Ag2Sn4S2O12 (S3)

The bands are VASP's, in r²SCAN, with a Hubbard U where the polymorph has one.

The values are those of state S3, which stands for the polymorph. The bands, and any rates of scattering, are those of the calculation of the carriers.

### From the bands alone

The Seebeck coefficient S is the mean entropy that a carrier takes with it, over its charge. It depends on how the time between collisions changes with energy, and not on its size, so with few carriers, all of one kind, the bands nearly settle it. Rigid bands are filled to each doping. Two simple models show how much it hangs on the scattering: one time for all carriers, and a rate in proportion to the density of states, as sound waves give. σ/τ is the conductivity for each second of that one time. A mean S is tr(σS)/tr σ, in which each direction counts by its conductivity, so off-diagonal terms can put it outside the three entries shown. The second model's rate can turn the sign of S, which is that model's doing and no prediction. Where heat excites about as many carriers as the doping gives, electrons and holes cancel in S, which then hangs on the gap and on the ratio of their times.

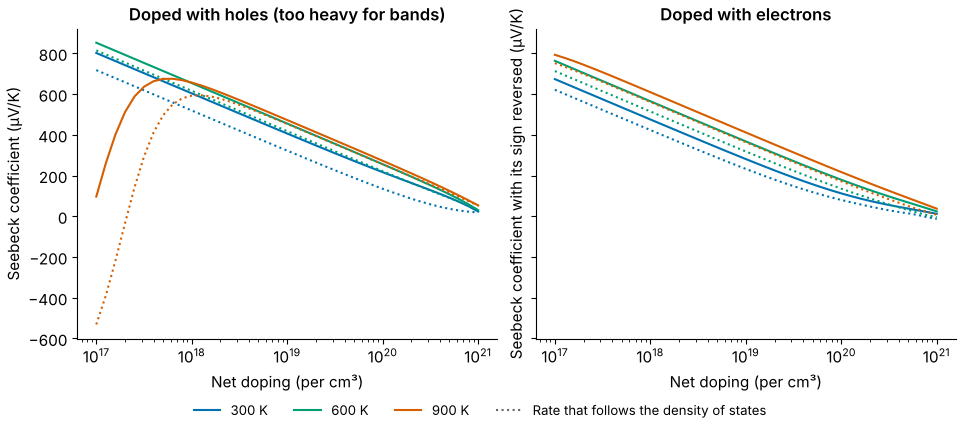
The Seebeck coefficient of Na2Li3In2Cu3Ag2Sn4S2O12 (S3) from its bands alone, for grains side by side. Solid lines give every carrier the same time between collisions, and dotted ones a rate of scattering in proportion to the density of states. Where the carriers are too heavy for bands, the values are only formal.

With holes, which are too heavy for band transport, so that these are formal values, BoltzTraP2's sums give the following, with S in μV/K:

| T (K) | Net doping per cm³ | Fermi level into the band (eV) | S xx | S yy | S zz | Mean S | Mean S in the second model | σ/τ (S/(m s)) |
| --- | --- | --- | --- | --- | --- | --- | --- | --- |
| 300 | 10¹⁷ | −0.183 | +765 | +788 | +820 | +802 | +718 | 8.34×10¹⁴ |
| 300 | 3×10¹⁷ | −0.155 | +671 | +693 | +726 | +707 | +623 | 2.50×10¹⁵ |
| 300 | 10¹⁸ | −0.123 | +567 | +590 | +622 | +604 | +520 | 8.33×10¹⁵ |
| 300 | 3×10¹⁸ | −0.095 | +472 | +495 | +528 | +509 | +425 | 2.49×10¹⁶ |
| 300 | 10¹⁹ | −0.064 | +369 | +392 | +425 | +406 | +322 | 8.22×10¹⁶ |
| 300 | 3×10¹⁹ | −0.034 | +276 | +299 | +333 | +314 | +231 | 2.40×10¹⁷ |
| 300 | 10²⁰ | 0.000 | +176 | +201 | +235 | +217 | +135 | 7.35×10¹⁷ |
| 300 | 3×10²⁰ | +0.035 | +89 | +116 | +150 | +132 | +62 | 1.82×10¹⁸ |
| 300 | 10²¹ | +0.085 | −18 | +13 | +34 | +24 | +19 | 3.64×10¹⁸ |
| 600 | 10¹⁷ | −0.434 | +825 | +843 | +862 | +852 | +814 | 4.06×10¹⁴ |
| 600 | 3×10¹⁷ | −0.378 | +730 | +749 | +768 | +758 | +720 | 1.22×10¹⁵ |
| 600 | 10¹⁸ | −0.315 | +627 | +645 | +664 | +654 | +616 | 4.06×10¹⁵ |
| 600 | 3×10¹⁸ | −0.258 | +532 | +550 | +569 | +559 | +522 | 1.22×10¹⁶ |
| 600 | 10¹⁹ | −0.196 | +428 | +446 | +465 | +456 | +418 | 4.04×10¹⁶ |
| 600 | 3×10¹⁹ | −0.139 | +333 | +351 | +370 | +361 | +324 | 1.20×10¹⁷ |
| 600 | 10²⁰ | −0.074 | +228 | +247 | +265 | +256 | +222 | 3.82×10¹⁷ |
| 600 | 3×10²⁰ | −0.011 | +130 | +149 | +166 | +157 | +131 | 1.01×10¹⁸ |
| 600 | 10²¹ | +0.077 | +3 | +24 | +37 | +30 | +32 | 2.16×10¹⁸ |
| 900 | 10¹⁷ | −0.688 | −370 | −40 | +213 | +97 | −531 | 4.80×10¹⁴ |
| 900 | 3×10¹⁷ | −0.607 | +406 | +572 | +661 | +628 | +261 | 8.84×10¹⁴ |
| 900 | 10¹⁸ | −0.514 | +611 | +644 | +666 | +657 | +593 | 2.72×10¹⁵ |
| 900 | 3×10¹⁸ | −0.429 | +550 | +567 | +582 | +575 | +551 | 8.10×10¹⁵ |
| 900 | 10¹⁹ | −0.335 | +450 | +465 | +479 | +473 | +453 | 2.69×10¹⁶ |
| 900 | 3×10¹⁹ | −0.249 | +356 | +370 | +384 | +378 | +359 | 7.99×10¹⁶ |
| 900 | 10²⁰ | −0.153 | +250 | +265 | +279 | +273 | +256 | 2.57×10¹⁷ |
| 900 | 3×10²⁰ | −0.060 | +151 | +166 | +180 | +174 | +161 | 6.98×10¹⁷ |
| 900 | 10²¹ | +0.066 | +29 | +45 | +59 | +54 | +53 | 1.57×10¹⁸ |

With four different tenths of the k-points left out of the fit, the mean S at 300 K and 10¹⁹ holes per cm³ is +405.1, +407.4, +406.6 and +405.6.

With electrons, BoltzTraP2's sums give the following, with S in μV/K:

| T (K) | Net doping per cm³ | Fermi level into the band (eV) | S xx | S yy | S zz | Mean S | Mean S in the second model | σ/τ (S/(m s)) |
| --- | --- | --- | --- | --- | --- | --- | --- | --- |
| 300 | 10¹⁷ | −0.137 | −673 | −675 | −676 | −674 | −621 | 3.41×10¹⁵ |
| 300 | 3×10¹⁷ | −0.109 | −579 | −580 | −581 | −579 | −527 | 1.02×10¹⁶ |
| 300 | 10¹⁸ | −0.077 | −475 | −476 | −478 | −476 | −424 | 3.41×10¹⁶ |
| 300 | 3×10¹⁸ | −0.048 | −381 | −382 | −384 | −382 | −331 | 1.02×10¹⁷ |
| 300 | 10¹⁹ | −0.014 | −280 | −281 | −284 | −281 | −233 | 3.40×10¹⁷ |
| 300 | 3×10¹⁹ | +0.023 | −192 | −193 | −199 | −194 | −152 | 1.01×10¹⁸ |
| 300 | 10²⁰ | +0.082 | −107 | −109 | −120 | −113 | −80 | 3.35×10¹⁸ |
| 300 | 3×10²⁰ | +0.178 | −48 | −52 | −66 | −58 | −31 | 9.85×10¹⁸ |
| 300 | 10²¹ | +0.366 | −17 | +5 | −20 | −12 | +13 | 2.34×10¹⁹ |
| 600 | 10¹⁷ | −0.330 | −755 | −757 | −774 | −763 | −713 | 3.31×10¹⁵ |
| 600 | 3×10¹⁷ | −0.273 | −660 | −662 | −680 | −669 | −619 | 9.91×10¹⁵ |
| 600 | 10¹⁸ | −0.211 | −556 | −559 | −576 | −565 | −515 | 3.30×10¹⁶ |
| 600 | 3×10¹⁸ | −0.153 | −462 | −464 | −482 | −471 | −421 | 9.91×10¹⁶ |
| 600 | 10¹⁹ | −0.089 | −359 | −361 | −379 | −368 | −319 | 3.30×10¹⁷ |
| 600 | 3×10¹⁹ | −0.026 | −266 | −268 | −287 | −276 | −228 | 9.86×10¹⁷ |
| 600 | 10²⁰ | +0.056 | −169 | −171 | −192 | −180 | −136 | 3.24×10¹⁸ |
| 600 | 3×10²⁰ | +0.164 | −89 | −89 | −114 | −101 | −62 | 9.23×10¹⁸ |
| 600 | 10²¹ | +0.357 | −27 | 0 | −36 | −24 | +4 | 2.14×10¹⁹ |
| 900 | 10¹⁷ | −0.541 | −789 | −783 | −804 | −793 | −752 | 3.28×10¹⁵ |
| 900 | 3×10¹⁷ | −0.460 | −702 | −700 | −725 | −712 | −664 | 9.30×10¹⁵ |
| 900 | 10¹⁸ | −0.367 | −599 | −598 | −624 | −610 | −561 | 3.08×10¹⁶ |
| 900 | 3×10¹⁸ | −0.281 | −505 | −503 | −530 | −515 | −467 | 9.22×10¹⁶ |
| 900 | 10¹⁹ | −0.186 | −402 | −400 | −426 | −412 | −364 | 3.07×10¹⁷ |
| 900 | 3×10¹⁹ | −0.096 | −308 | −305 | −333 | −318 | −271 | 9.15×10¹⁷ |
| 900 | 10²⁰ | +0.013 | −207 | −204 | −232 | −217 | −172 | 2.98×10¹⁸ |
| 900 | 3×10²⁰ | +0.138 | −121 | −113 | −144 | −130 | −88 | 8.32×10¹⁸ |
| 900 | 10²¹ | +0.345 | −39 | −9 | −51 | −38 | −8 | 1.93×10¹⁹ |

With four different tenths of the k-points left out of the fit, the mean S at 300 K and 10¹⁹ electrons per cm³ is −281.1, −281.2, −281.5 and −280.9.

### Limits

The error bar on a Seebeck coefficient from the bands alone is its largest change when a tenth of the k-points is left out of the fit. That covers the sampling alone, and not the functional or the model. Spin–orbit coupling is left out of S3, though heavy elements make up much of a band edge in the run that relaxed the cell, so that side's mass is uncertain. No power factor is given for holes. The holes' conductivity mass is over 3 electron masses, so they would go only about an atomic spacing between collisions, and band transport doesn't describe them. No power factor is given for electrons. It would need the static permittivity and the elastic constants of this cell from DFT. The holes are so heavy that they may hop, and the Seebeck coefficient of a band then doesn't apply. The bands are taken as rigid, and as they are at 0 K. Whether the crystal can be doped so far, or survives these temperatures, isn't decided here.
